# Simulated properties of BeCr2Pt2F12, polymorph S1 (part 2 of 2)

The nominal charges in BeCr2Pt2F12 are Be +2, Cr +3, Pt +2 and F -1. A structure search gave the polymorphs and their orderings their names. “The learned potential” is the interatomic potential of that search. PET-MAD and PET-OMat are open learned potentials, and are named wherever they're used. Our DFT code, like VASP, is a plane-wave DFT code. These logs supplement a report on the compound, whose other calculations supply the inputs that aren't derived here.

S1, an ordered state, as relaxed in r²SCAN+rVV10 with no U, in fractional coordinates:
C2; a 24.711, b 3.822, c 8.833, α 90.0, β 93.9, γ 90.0
Be 2b 0.000 0.408 0.500
Be 2a 0.000 0.410 0.000
Cr 4c 0.413 0.144 0.733
Cr 4c 0.413 0.672 0.233
Pt 4c 0.195 0.926 0.032
Pt 4c 0.195 0.433 0.532
F 4c 0.345 0.137 0.825
F 4c 0.263 0.699 0.111
F 4c 0.374 0.162 0.539
F 4c 0.412 0.644 0.733
F 4c 0.126 0.166 0.961
F 4c 0.453 0.683 0.425
F 4c 0.478 0.135 0.629
F 4c 0.345 0.647 0.325
F 4c 0.264 0.209 0.611
F 4c 0.411 0.171 0.232
F 4c 0.453 0.136 0.926
F 4c 0.478 0.683 0.128
Be has 4 F at 1.56 Å; Cr has 6 F at 1.90–1.92 Å; Pt has 4 F at 1.98–1.99 Å.
By those neighbours, no two Be share an anion; the Cr polyhedra share corners with one another and form chains; the Pt polyhedra share corners with one another and form chains. All the bonds between cations and anions together form a three-dimensional network.

A calculation below may use another cell or other axes, or relax the structure again.

## Band edges against the vacuum of BeCr₂Pt₂F₁₂, polymorph S1

### Set-up

The slabs are cut from polymorph S1, as DFT relaxed it. All the spins start parallel, as in the lowest order that fits the crystal's cell by the magnetic study's r²SCAN+U in our DFT code. No other order or filling of the orbitals was tried in the slabs. Here U is 2.5 eV on Cr, as calculated for polymorph S10. The crystal's cell and atoms were relaxed without U, and are kept. The slabs are those of the surface energies, with the same indices.

A crystal's levels have no zero of their own, so a slab ties them to the vacuum. A thin slab's own levels are moved by its faces and by confinement, so the crystal's edges are carried into it instead, by the potential at the cores of the atoms in its middle. The ionisation energy runs from the valence top to the vacuum, and the electron affinity from the conduction bottom. Both depend on the face, through its dipole.

### The crystal

In r²SCAN+rVV10+U on a 5×2×2 mesh, VASP printed the potential at each atom's core, and the levels at the k-points of the two edges:

```
 average (electrostatic) potential at core
       1 -36.7271       2 -36.7276       3-120.2861       4-120.2860       5-120.7228
       6-120.7228       7-120.3569       8-120.0383       9-120.3327      10-120.0383
      11-120.0243      12-120.0514      13-120.0243      14-120.0514      15-120.3092
      16-120.3091      17-120.7087      18-120.7088      19-120.0403      20-120.3327
      21-120.3570      22-120.0403      23-120.0285      24-120.0511      25-120.0285
      26-120.0511      27-101.9663      28-101.9661      29-101.9726      30-101.9727
      31 -98.1980      32 -98.1981      33 -98.1962      34 -98.1962

 spin component 1
 k-point    12 :       0.4000    0.5000    0.5000
  band No.  band energies     occupation 
    154       2.0418      1.00000
    155       2.1306      1.00000
    156       2.1336      1.00000
    157       4.4689      0.00000
    158       4.4958      0.00000
    159       4.7563      0.00000

 spin component 1
 k-point     7 :       0.0000    0.0000    0.5000
  band No.  band energies     occupation 
    154       1.8797      1.00000
    155       1.9341      1.00000
    156       1.9546      1.00000
    157       4.0735      0.00000
    158       4.2027      0.00000
    159       4.3013      0.00000
```

The highest filled level is 2.134 eV and the lowest empty one 4.074, on the crystal's own zero. The gap on this mesh is 1.940 eV.

### The (110) face

The slab has 102 atoms in 3 repeats of the crystal, and as cut is 11.2 Å thick. No thicker one was run in DFT.

This is VASP's electrostatic energy of an electron, averaged over planes, on the slab's own zero. Each pair is a height above the slab's middle in Å and the energy in eV.

```
−12.25 4.489; −11.75 4.489; −11.25 4.489; −10.75 4.488; −10.25 4.487; −9.75 4.487; −9.25 4.486; −8.75 4.484; −8.25 4.473; −7.75 4.399; −7.25 3.785; −6.75 3.650; −6.25 3.567; −5.75 1.390; −5.25 −3.792; −4.75 −7.817; −4.25 −7.045; −3.75 −5.812; −3.25 −6.811; −2.75 −4.111; −2.25 −1.639; −1.75 −4.184; −1.25 −6.403; −0.75 −6.332; −0.25 −4.567; 0.25 −6.622; 0.75 −6.553; 1.25 −3.746; 1.75 −2.742; 2.25 −4.017; 2.75 −7.034; 3.25 −5.651; 3.75 −5.504; 4.25 −8.438; 4.75 −5.202; 5.25 −0.415; 5.75 2.093; 6.25 3.662; 6.75 3.915; 7.25 3.950; 7.75 3.956; 8.25 3.957; 8.75 3.958; 9.25 3.959; 9.75 3.960; 10.25 3.961; 10.75 3.961; 11.25 3.962; 11.75 3.962; 12.25 3.963
```

The vacuum level, read 1.5 Å from the cell's edge, is 4.489 eV below the slab and 3.962 above it. It changes by 0.001 eV over the next 0.7 Å inward.

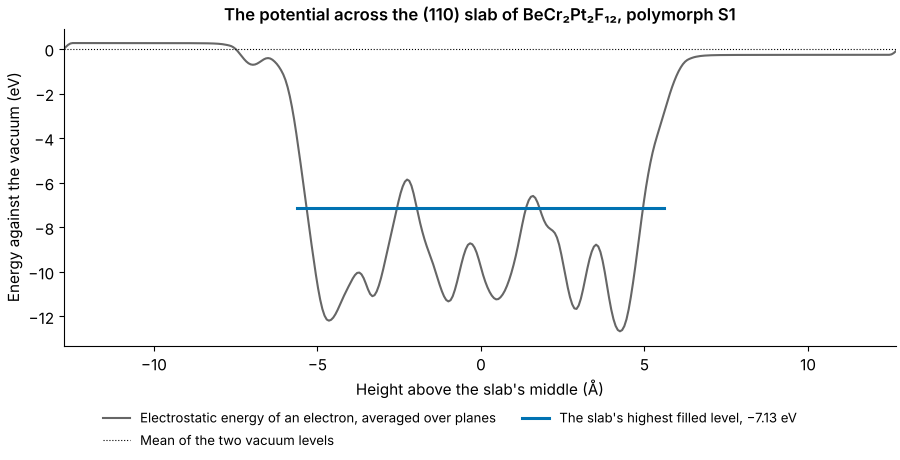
The potential across the (110) slab in r²SCAN+rVV10+U, with the slab's own highest filled level. The step at the cell's edge is the dipole correction.

VASP printed the potential at each atom's core, and the levels at the k-points of the slab's highest filled one and its lowest empty one:

```
 average (electrostatic) potential at core
       1 -41.7377       2 -41.6340       3 -41.8879       4 -41.8647       5 -42.0005
       6 -42.0231       7-125.6234       8-123.2446       9-122.8490      10-125.1022
      11-125.0374      12-125.2236      13-124.9557      14-123.5758      15-123.6345
      16-126.1112      17-125.4874      18-126.7222      19-125.0458      20-124.8841
      21-124.9727      22-124.8529      23-124.7686      24-124.9945      25-125.1196
      26-125.5985      27-126.1411      28-125.9446      29-126.7169      30-126.1079
      31-125.8276      32-125.4800      33-124.5092      34-125.1242      35-125.1354
      36-125.1562      37-125.1936      38-124.8599      39-125.6319      40-125.7652
      41-126.1333      42-126.2942      43-125.6523      44-125.8451      45-125.1546
      46-125.2413      47-125.2639      48-125.2526      49-125.1967      50-124.6814
      51-125.6638      52-125.4035      53-126.2486      54-126.0836      55-125.7310
      56-126.0076      57-126.0402      58-125.3458      59-125.4043      60-125.0718
      61-124.9273      62-125.4316      63-125.0621      64-125.3846      65-125.5886
      66-126.1273      67-125.8640      68-126.1242      69-125.3929      70-125.7669
      71-125.6714      72-125.1179      73-125.2101      74-122.8734      75-125.4800
      76-123.4837      77-124.2187      78-124.5723      79-106.7467      80-107.1452
      81-106.4269      82-106.7896      83-107.0947      84-107.2307      85-107.3067
      86-107.1902      87-107.4679      88-106.3530      89-108.0098      90-106.9478
      91-103.7040      92-104.2813      93-105.4014      94-103.4751      95-103.6123
      96-103.8544      97-103.6966      98-103.7143      99-103.3196     100-103.9947
     101-104.1835     102-103.7402

 spin component 1
 k-point     4 :       0.5000    0.5000    0.0000
  band No.  band energies     occupation 
    465      -3.2218      1.00000
    466      -3.1803      1.00000
    467      -2.9032      0.91891
    468      -2.8265      0.01337
    469      -2.6419      0.00000
    470      -1.9864      0.00000

 spin component 1
 k-point     3 :       0.0000    0.5000    0.0000
  band No.  band energies     occupation 
    465      -3.2206      1.00000
    466      -3.1817      1.00000
    467      -2.9278      0.99474
    468      -2.8426      0.07260
    469      -2.6412      0.00000
    470      -1.9824      0.00000
```

The potential at each atom's core, in eV, is compared with that at the same site of the crystal. The atoms marked as inner give the shift between the two zeros, and the others show how far the face's influence reaches.

| Atom | Height (Å) | In the slab | In the crystal | Shift | Inner |
| --- | --- | --- | --- | --- | --- |
| F 8 | −7.02 | −123.245 | −120.333 | −2.912 |  |
| F 9 | −5.40 | −122.849 | −120.038 | −2.811 |  |
| F 7 | −5.40 | −125.623 | −120.309 | −5.314 |  |
| Cr 79 | −5.30 | −106.747 | −101.973 | −4.774 |  |
| F 10 | −5.20 | −125.102 | −120.024 | −5.078 |  |
| F 11 | −5.07 | −125.037 | −120.051 | −4.986 |  |
| F 12 | −4.90 | −125.224 | −120.051 | −5.172 |  |
| F 13 | −4.88 | −124.956 | −120.024 | −4.931 |  |
| F 15 | −4.72 | −123.635 | −120.333 | −3.302 |  |
| F 16 | −4.68 | −126.111 | −120.309 | −5.802 |  |
| Pt 92 | −4.65 | −104.281 | −98.196 | −6.085 |  |
| F 14 | −4.62 | −123.576 | −120.038 | −3.537 |  |
| Cr 80 | −4.59 | −107.145 | −101.973 | −5.172 |  |
| F 17 | −4.57 | −125.487 | −120.723 | −4.765 |  |
| Pt 91 | −4.44 | −103.704 | −98.198 | −5.506 |  |
| Be 1 | −4.19 | −41.738 | −36.727 | −5.011 |  |
| F 19 | −4.13 | −125.046 | −120.286 | −4.760 |  |
| Be 2 | −4.11 | −41.634 | −36.728 | −4.906 |  |
| F 18 | −4.05 | −126.722 | −120.709 | −6.014 |  |
| F 20 | −4.01 | −124.884 | −120.357 | −4.527 |  |
| Cr 81 | −3.66 | −106.427 | −101.966 | −4.461 |  |
| F 23 | −3.38 | −124.769 | −120.051 | −4.717 |  |
| Pt 93 | −3.37 | −105.401 | −98.196 | −7.205 |  |
| F 21 | −3.36 | −124.973 | −120.040 | −4.932 |  |
| F 22 | −3.32 | −124.853 | −120.028 | −4.824 |  |
| F 24 | −3.25 | −124.995 | −120.051 | −4.943 |  |
| F 25 | −3.10 | −125.120 | −120.028 | −5.091 |  |
| Pt 94 | −3.10 | −103.475 | −98.198 | −5.277 |  |
| Cr 82 | −2.91 | −106.790 | −101.966 | −4.823 |  |
| F 26 | −2.73 | −125.599 | −120.040 | −5.558 |  |
| F 28 | −2.63 | −125.945 | −120.286 | −5.659 |  |
| F 27 | −2.58 | −126.141 | −120.357 | −5.784 |  |
| F 29 | −2.01 | −126.717 | −120.709 | −6.008 | yes |
| F 30 | −1.94 | −126.108 | −120.723 | −5.385 | yes |
| F 31 | −1.83 | −125.828 | −120.309 | −5.518 | yes |
| F 32 | −1.65 | −125.480 | −120.333 | −5.147 | yes |
| F 33 | −1.59 | −124.509 | −120.038 | −4.471 | yes |
| Cr 83 | −1.48 | −107.095 | −101.973 | −5.122 | yes |
| Pt 95 | −1.34 | −103.612 | −98.198 | −5.414 | yes |
| F 34 | −1.29 | −125.124 | −120.024 | −5.100 | yes |
| F 35 | −1.20 | −125.135 | −120.051 | −5.084 | yes |
| F 36 | −1.03 | −125.156 | −120.051 | −5.105 | yes |
| F 37 | −0.93 | −125.194 | −120.024 | −5.169 | yes |
| F 38 | −0.92 | −124.860 | −120.038 | −4.822 | yes |
| Pt 96 | −0.90 | −103.854 | −98.196 | −5.658 | yes |
| Cr 84 | −0.82 | −107.231 | −101.973 | −5.258 | yes |
| F 39 | −0.70 | −125.632 | −120.333 | −5.299 | yes |
| F 40 | −0.66 | −125.765 | −120.309 | −5.456 | yes |
| Be 3 | −0.26 | −41.888 | −36.727 | −5.161 | yes |
| Be 4 | −0.25 | −41.865 | −36.728 | −5.137 | yes |
| F 41 | −0.16 | −126.133 | −120.723 | −5.410 | yes |
| F 42 | −0.02 | −126.294 | −120.709 | −5.586 | yes |
| F 43 | 0.02 | −125.652 | −120.286 | −5.366 | yes |
| F 44 | 0.22 | −125.845 | −120.357 | −5.488 | yes |
| Cr 85 | 0.30 | −107.307 | −101.966 | −5.340 | yes |
| F 45 | 0.40 | −125.155 | −120.040 | −5.114 | yes |
| F 46 | 0.42 | −125.241 | −120.028 | −5.213 | yes |
| F 47 | 0.51 | −125.264 | −120.051 | −5.213 | yes |
| Pt 97 | 0.57 | −103.697 | −98.196 | −5.500 | yes |
| F 48 | 0.68 | −125.253 | −120.051 | −5.201 | yes |
| F 49 | 0.78 | −125.197 | −120.028 | −5.168 | yes |
| Pt 98 | 0.96 | −103.714 | −98.198 | −5.516 | yes |
| Cr 86 | 0.96 | −107.190 | −101.966 | −5.224 | yes |
| F 50 | 1.07 | −124.681 | −120.040 | −4.641 | yes |
| F 51 | 1.17 | −125.664 | −120.357 | −5.307 | yes |
| F 52 | 1.19 | −125.403 | −120.286 | −5.117 | yes |
| F 53 | 1.77 | −126.249 | −120.709 | −5.540 | yes |
| F 54 | 1.83 | −126.084 | −120.723 | −5.361 | yes |
| F 55 | 1.94 | −125.731 | −120.309 | −5.422 | yes |
| F 56 | 1.98 | −126.008 | −120.333 | −5.675 |  |
| F 57 | 2.22 | −126.040 | −120.038 | −6.002 |  |
| Cr 87 | 2.34 | −107.468 | −101.973 | −5.495 |  |
| Pt 99 | 2.57 | −103.320 | −98.198 | −5.122 |  |
| F 58 | 2.72 | −125.346 | −120.024 | −5.322 |  |
| F 59 | 2.73 | −125.404 | −120.051 | −5.353 |  |
| F 60 | 2.84 | −125.072 | −120.051 | −5.021 |  |
| F 62 | 2.89 | −125.432 | −120.038 | −5.393 |  |
| Pt 100 | 2.89 | −103.995 | −98.196 | −5.798 |  |
| F 61 | 2.91 | −124.927 | −120.024 | −4.903 |  |
| Cr 88 | 3.06 | −106.353 | −101.973 | −4.380 |  |
| F 63 | 3.19 | −125.062 | −120.333 | −4.729 |  |
| F 64 | 3.20 | −125.385 | −120.309 | −5.076 |  |
| Be 5 | 3.66 | −42.001 | −36.727 | −5.273 |  |
| Be 6 | 3.67 | −42.023 | −36.728 | −5.295 |  |
| F 66 | 3.78 | −126.127 | −120.709 | −5.419 |  |
| F 65 | 4.02 | −125.589 | −120.723 | −4.866 |  |
| Cr 89 | 4.06 | −108.010 | −101.966 | −6.043 |  |
| F 68 | 4.10 | −126.124 | −120.357 | −5.767 |  |
| F 67 | 4.11 | −125.864 | −120.286 | −5.578 |  |
| F 69 | 4.15 | −125.393 | −120.040 | −5.353 |  |
| Pt 102 | 4.24 | −103.740 | −98.198 | −5.542 |  |
| F 70 | 4.40 | −125.767 | −120.028 | −5.738 |  |
| F 71 | 4.43 | −125.671 | −120.051 | −5.620 |  |
| F 78 | 4.46 | −124.572 | −120.723 | −3.849 |  |
| Pt 101 | 4.49 | −104.183 | −98.196 | −5.987 |  |
| F 72 | 4.64 | −125.118 | −120.051 | −5.067 |  |
| F 73 | 4.71 | −125.210 | −120.028 | −5.182 |  |
| Cr 90 | 4.77 | −106.948 | −101.966 | −4.982 |  |
| F 74 | 4.84 | −122.873 | −120.040 | −2.833 |  |
| F 75 | 5.21 | −125.480 | −120.357 | −5.123 |  |
| F 76 | 5.39 | −123.484 | −120.286 | −3.198 |  |
| F 77 | 5.69 | −124.219 | −120.709 | −3.510 |  |

The 37 inner atoms' mean shift is −5.271 eV, with a scatter of 0.270 about a slope that, if it went on, would drop 0.04 eV from the middle to a side.

No band edges are taken from this face, since the inner cores' shifts scatter by 0.27 eV, so its middle isn't like the crystal. Its own highest filled level lies 7.39 and 6.87 eV under the vacuum below and above.

### Limits

The faces are clean and in vacuum. Water, adsorbates or another termination add dipoles, which would move these levels. Spin–orbit coupling is left out, and would move an edge that lies on a heavy element. An edge that lies in a shell with a U moves with that U, whose own error isn't in the bar, and multiplets are left out. (110) gives no band edges, since the inner cores' shifts scatter by 0.27 eV, so its middle isn't like the crystal.

## Adsorption of small molecules on BeCr₂Pt₂F₁₂, polymorph S1

### Set-up

The slabs are cut from polymorph S1, as DFT relaxed it. Its indices are those of the surface energies.

The adsorption energy is E = E_both − E_slab − E_molecule, which is negative where the molecule binds. It bears on how the crystal takes to air, and on its use as a sensor or a catalyst.

The face is (110), on its best cut, which breaks Cr–F and Pt–F bonds. It is the upper side of the (110) slab, whose other side differs and isn't searched. It is in a slab of 102 atoms whose surface cell is 8.83 by 12.50 Å at 93.8°, with one molecule in it. The sites are searched in PET-MAD, an open machine-learned potential trained on r²SCAN, with the D3 dispersion correction added. D3 alone treats Cr as Cu and Pt as Au. In each try the molecule is turned at random, lowered at a random place until it touches, and relaxed together with 10 of the slab's atoms. Those over 4 Å under the top are held. So are the magnetic atoms and their nearest neighbours, out to 1.15 times each one's shortest distance, where PET-OMat had relaxed them, since PET-MAD has no spin. Any binding to them is therefore unsure, in either direction. Water is also started split, as OH and H. A molecule counts as split if its own bonds have changed. After each try the molecule is taken away and the face relaxed again. If that lies over 0.05 eV under the clean face, the molecule has also set off a change of the face, and E_slab is the changed face's energy. A try doesn't count if it gains over 6 eV, if it only swaps an H with the slab, or if the molecule or a piece of it ends over 4.5 Å from the slab.

### The search

PET-MAD returned −591.3941 eV for the clean slab, and the following for the molecules alone.

| Molecule | Energy (eV) | Bonds (Å) |
| --- | --- | --- |
| H₂O | −15.3019 | O–H 0.96, O–H 0.96 |
| CO₂ | −24.7570 | C–O 1.16, C–O 1.16 |
| CO | −16.0395 | O–C 1.13 |
| NH₃ | −20.7768 | N–H 1.01, N–H 1.01, N–H 1.01 |

#### H₂O

The contacts are the shortest distance from each of the molecule's elements to the slab, and name the molecule's atom first. The height is its mean above the face's outermost atom.

| Started | Ended | Energy (eV) | E_slab (eV) | Adsorption energy (eV) | Its bonds (Å) | Closest contacts (Å) | Height (Å) | Face's largest move (Å) | Counts |
| --- | --- | --- | --- | --- | --- | --- | --- | --- | --- |
| whole | whole | −608.1908 | −591.3941 | −1.495 | O–H 0.96, O–H 0.96 | O–Cr 2.03, H–F 2.24 | 0.47 | 0.04 | yes |
| split | whole | −608.0699 | −591.3941 | −1.374 | O–H 0.97, O–H 0.97 | O–Cr 2.04, H–F 2.11 | 1.11 | 0.07 | yes |
| whole | whole | −608.0496 | −591.3941 | −1.354 | O–H 0.97, O–H 0.97 | O–Cr 2.04, H–F 2.15 | 1.08 | 0.04 | yes |
| whole | whole | −608.0482 | −591.3941 | −1.352 | O–H 0.96, O–H 0.97 | O–Cr 2.04, H–F 2.10 | 1.03 | 0.04 | yes |
| split | split | −607.7808 | −591.3941 | −1.085 | O–H 0.97 | H–F 1.04, O–Cr 1.77 | 0.33 | 0.30 | yes |
| split | split | −607.3630 | −591.3941 | −0.667 | O–H 0.97 | H–F 1.07, O–Pt 1.88 | −0.14 | 1.45 | yes |
| whole | whole | −607.1754 | −591.3941 | −0.479 | O–H 0.96, O–H 0.97 | H–F 2.20, O–F 2.74 | 0.73 | 0.08 | yes |
| whole | whole | −607.1746 | −591.3941 | −0.479 | O–H 0.96, O–H 0.97 | H–F 2.15, O–F 2.75 | 0.75 | 0.08 | yes |
| split | whole | −607.1065 | −591.3941 | −0.411 | O–H 0.96, O–H 0.96 | H–F 2.12, O–F 2.86 | 0.94 | 0.10 | yes, though still falling |
| whole | whole | −607.0910 | −591.3941 | −0.395 | O–H 0.97, O–H 0.99 | H–F 1.88, O–F 2.84 | 1.29 | 0.08 | yes, though still falling |
| whole | whole | −607.0834 | −591.3941 | −0.387 | O–H 0.96, O–H 0.96 | H–F 2.04, O–F 3.00 | 1.32 | 0.03 | yes |
| whole | whole | −607.0826 | −591.3941 | −0.387 | O–H 0.96, O–H 0.96 | H–F 2.04, O–F 2.99 | 1.30 | 0.03 | yes |
| whole | whole | −607.0263 | −591.3941 | −0.330 | O–H 0.96, O–H 0.96 | H–F 2.44, O–F 3.12 | 1.16 | 0.01 | yes |
| whole | whole | −607.0114 | −591.3941 | −0.315 | O–H 0.96, O–H 0.97 | H–F 1.97, O–F 2.92 | 2.08 | 0.05 | yes |
| whole | whole | −607.0007 | −591.3941 | −0.305 | O–H 0.96, O–H 0.96 | H–F 2.80, O–Pt 2.91 | 1.22 | 0.08 | yes |
| whole | whole | −606.9898 | −591.3941 | −0.294 | O–H 0.96, O–H 0.96 | H–Pt 2.76, O–F 3.12 | 1.20 | 0.02 | yes |
| whole | whole | −606.9896 | −591.3941 | −0.294 | O–H 0.96, O–H 0.96 | H–F 2.01, O–F 2.91 | 0.49 | 0.03 | yes |
| whole | whole | −606.9623 | −591.3941 | −0.266 | O–H 0.96, O–H 0.96 | H–F 2.50, O–F 2.94 | 0.53 | 0.02 | yes |
| split | whole | −606.9046 | −591.3941 | −0.209 | O–H 0.96, O–H 0.96 | H–F 2.71, O–Pt 2.95 | 0.55 | 0.03 | yes |
| split | split | −606.8198 | −591.3941 | −0.124 | O–H 0.97 | H–F 0.96, O–Cr 1.77 | 0.28 | 0.41 | yes, though still falling |
| split | split | −606.4226 | −591.3941 | 0.273 | O–H 0.97 | H–Pt 1.51, O–Cr 1.76 | 0.40 | 0.09 | yes |
| split | split | −606.3927 | −591.3941 | 0.303 | O–H 0.97 | H–Pt 1.50, O–Pt 1.91 | 0.63 | 1.45 | yes |
| split | split | −606.3413 | −591.3941 | 0.355 | O–H 0.97 | H–F 0.96, O–Pt 1.87 | −0.69 | 2.46 | yes |
| split | whole | −606.1652 | −591.3941 | 0.531 | O–H 0.98, O–H 0.99 | H–F 1.77, O–Pt 2.00 | −0.94 | 1.37 | yes |
| split | split | −605.1022 | −591.3941 | 1.594 | O–H 0.97 | H–F 0.94, O–Cr 1.77 | 0.03 | 0.49 | yes |
| split | split | −605.0658 | −591.3941 | 1.630 | O–H 0.97 | H–F 1.12, O–Pt 1.87 | −0.55 | 1.31 | yes |
| split | split | −604.4357 | −591.3941 | 2.260 | O–H 0.97 | H–Cr 1.56, O–Pt 1.94 | 0.20 | 0.13 | yes |
| split | split | −602.5360 | −591.3941 | 4.160 | O–H 0.97 | H–Cr 1.53, O–F 2.30 | 0.71 | 0.04 | yes |

#### CO₂

| Started | Ended | Energy (eV) | E_slab (eV) | Adsorption energy (eV) | Its bonds (Å) | Closest contacts (Å) | Height (Å) | Face's largest move (Å) | Counts |
| --- | --- | --- | --- | --- | --- | --- | --- | --- | --- |
| whole | whole | −617.1506 | −591.3941 | −1.000 | C–O 1.15, C–O 1.17 | O–Cr 2.14, C–F 2.73 | 1.13 | 0.04 | yes |
| whole | whole | −617.1016 | −591.3941 | −0.951 | C–O 1.15, C–O 1.17 | O–Cr 2.14, C–F 2.92 | 1.25 | 0.03 | yes |
| whole | whole | −617.1016 | −591.3941 | −0.951 | C–O 1.15, C–O 1.17 | O–Cr 2.15, C–F 2.89 | 1.23 | 0.01 | yes |
| whole | whole | −616.9605 | −591.3941 | −0.809 | C–O 1.15, C–O 1.17 | O–Cr 2.15, C–F 2.81 | 1.90 | 0.05 | yes |
| whole | whole | −616.9470 | −591.3941 | −0.796 | C–O 1.15, C–O 1.17 | O–Cr 2.17, C–F 2.60 | 1.79 | 0.04 | yes |
| whole | whole | −616.5608 | −591.3941 | −0.410 | C–O 1.16, C–O 1.16 | C–F 2.77, O–F 2.98 | 1.76 | 0.05 | yes |
| whole | whole | −616.5529 | −591.3941 | −0.402 | C–O 1.16, C–O 1.16 | C–F 2.77, O–F 2.90 | 1.31 | 0.03 | yes |
| whole | whole | −616.5432 | −591.3941 | −0.392 | C–O 1.16, C–O 1.16 | C–F 2.82, O–F 2.98 | 1.51 | 0.03 | yes |
| whole | whole | −616.5101 | −591.3941 | −0.359 | C–O 1.16, C–O 1.16 | C–F 2.66, O–F 2.90 | 2.10 | 0.02 | yes |
| whole | whole | −616.5087 | −591.3941 | −0.358 | C–O 1.16, C–O 1.16 | C–F 2.81, O–F 2.97 | 1.61 | 0.01 | yes |
| whole | whole | −616.5050 | −591.3941 | −0.354 | C–O 1.16, C–O 1.16 | O–F 2.71, C–F 2.91 | 1.57 | 0.07 | yes |
| whole | whole | −616.4428 | −591.3941 | −0.292 | C–O 1.16, C–O 1.16 | O–F 3.02, C–F 3.20 | 1.49 | 0.02 | yes |
| whole | whole | −616.4331 | −591.3941 | −0.282 | C–O 1.16, C–O 1.16 | O–F 2.83, C–F 2.99 | 1.12 | 0.02 | yes |
| whole | whole | −616.4242 | −591.3941 | −0.273 | C–O 1.16, C–O 1.17 | O–F 3.08, C–Pt 3.25 | 1.66 | 0.06 | yes |

#### CO

| Started | Ended | Energy (eV) | E_slab (eV) | Adsorption energy (eV) | Its bonds (Å) | Closest contacts (Å) | Height (Å) | Face's largest move (Å) | Counts |
| --- | --- | --- | --- | --- | --- | --- | --- | --- | --- |
| whole | whole | −608.6771 | −591.3941 | −1.244 | O–C 1.12 | C–Cr 1.98, O–Cr 3.10 | 0.77 | 0.02 | yes |
| whole | whole | −608.4242 | −591.3941 | −0.991 | O–C 1.12 | C–Cr 1.97, O–Cr 3.09 | 1.36 | 0.03 | yes |
| whole | whole | −607.8241 | −591.3941 | −0.391 | O–C 1.13 | O–Cr 2.23, C–F 3.25 | 1.47 | 0.01 | yes |
| whole | whole | −607.7038 | −591.3941 | −0.270 | O–C 1.12 | C–F 2.60, O–F 3.06 | 1.39 | 0.06 | yes, though still falling |
| whole | whole | −607.6880 | −591.3941 | −0.254 | O–C 1.13 | C–Pt 2.66, O–F 3.07 | 1.20 | 0.02 | yes |
| whole | whole | −607.6835 | −591.3941 | −0.250 | O–C 1.13 | C–Pt 2.77, O–Pt 3.26 | 1.34 | 0.05 | yes |
| whole | whole | −607.6718 | −591.3941 | −0.238 | O–C 1.13 | C–F 3.00, O–F 3.12 | 1.90 | 0.03 | yes |
| whole | whole | −607.6569 | −591.3941 | −0.223 | O–C 1.12 | C–F 3.07, O–F 3.09 | 1.61 | 0.01 | yes |
| whole | whole | −607.6521 | −591.3941 | −0.219 | O–C 1.12 | C–F 2.96, O–F 2.98 | 1.68 | 0.04 | yes |
| whole | whole | −607.6370 | −591.3941 | −0.203 | O–C 1.13 | C–F 3.05, O–F 3.08 | 1.67 | 0.03 | yes |
| whole | whole | −607.6261 | −591.3941 | −0.193 | O–C 1.13 | C–F 2.86, O–F 3.09 | 1.98 | 0.06 | yes |
| whole | whole | −607.5918 | −591.3941 | −0.158 | O–C 1.12 | O–F 2.81, C–F 3.27 | 1.04 | 0.03 | yes |
| whole | whole | −607.5906 | −591.3941 | −0.157 | O–C 1.13 | C–F 2.82, O–F 3.11 | 2.20 | 0.03 | yes |
| whole | whole | −607.5701 | −591.3941 | −0.137 | O–C 1.13 | C–F 2.96, O–F 3.08 | 1.73 | 0.07 | yes |

#### NH₃

| Started | Ended | Energy (eV) | E_slab (eV) | Adsorption energy (eV) | Its bonds (Å) | Closest contacts (Å) | Height (Å) | Face's largest move (Å) | Counts |
| --- | --- | --- | --- | --- | --- | --- | --- | --- | --- |
| whole | whole | −614.1818 | −591.3941 | −2.011 | N–H 1.01, N–H 1.01, N–H 1.01 | N–Cr 2.06, H–F 2.29 | 0.50 | 0.09 | yes |
| whole | whole | −613.9846 | −591.3941 | −1.814 | N–H 1.01, N–H 1.01, N–H 1.01 | N–Cr 2.05, H–F 2.32 | 1.15 | 0.03 | yes |
| whole | whole | −613.9805 | −591.3941 | −1.810 | N–H 1.01, N–H 1.01, N–H 1.01 | N–Cr 2.05, H–F 2.26 | 1.13 | 0.05 | yes |
| whole | whole | −612.7662 | −591.3941 | −0.595 | N–H 1.01, N–H 1.01, N–H 1.02 | H–F 2.20, N–Pt 2.46 | 0.82 | 0.14 | yes |
| whole | whole | −612.7420 | −591.3941 | −0.571 | N–H 1.01, N–H 1.01, N–H 1.01 | H–F 2.38, N–Pt 2.51 | 0.83 | 0.13 | yes |
| whole | whole | −612.7245 | −591.3941 | −0.554 | N–H 1.01, N–H 1.01, N–H 1.02 | H–F 1.91, N–Pt 2.31 | 0.24 | 0.14 | yes |
| whole | whole | −612.6911 | −591.3941 | −0.520 | N–H 1.01, N–H 1.01, N–H 1.02 | H–F 2.16, N–Pt 2.46 | 0.92 | 0.18 | yes |
| whole | whole | −612.6577 | −591.3941 | −0.487 | N–H 1.01, N–H 1.01, N–H 1.01 | N–Pt 2.37, H–F 2.48 | 0.29 | 0.13 | yes |
| whole | whole | −612.6529 | −591.3941 | −0.482 | N–H 1.01, N–H 1.01, N–H 1.01 | H–F 2.33, N–Pt 2.36 | 0.28 | 0.11 | yes |
| whole | whole | −612.5305 | −591.3941 | −0.360 | N–H 1.01, N–H 1.01, N–H 1.01 | H–F 2.22, N–F 3.20 | 1.60 | 0.01 | yes |
| whole | whole | −612.5132 | −591.3941 | −0.342 | N–H 1.01, N–H 1.01, N–H 1.01 | H–F 2.75, N–F 3.09 | 1.47 | 0.02 | yes |
| whole | whole | −612.5102 | −591.3941 | −0.339 | N–H 1.01, N–H 1.01, N–H 1.01 | H–F 2.33, N–F 3.12 | 1.49 | 0.05 | yes |
| whole | whole | −612.4855 | −591.3941 | −0.315 | N–H 1.01, N–H 1.01, N–H 1.01 | H–F 2.50, N–F 3.24 | 1.58 | 0.05 | yes |
| whole | whole | −612.4210 | −591.3941 | −0.250 | N–H 1.01, N–H 1.01, N–H 1.01 | H–F 2.19, N–F 3.17 | 1.54 | 0.03 | yes |

For the most strongly bound try, NH₃, E = −614.1818 − (−591.3941) − (−20.7768) = −2.011 eV. The whole search took 12 minutes on a machine with 60 CPU cores.

### Result

| Molecule | PET-MAD (eV) | Closest contacts (Å) |
| --- | --- | --- |
| NH₃ | −2.01 | N–Cr 2.06, H–F 2.29 |
| H₂O | −1.49 | O–Cr 2.03, H–F 2.24 |
| CO | −1.24 | C–Cr 1.98, O–Cr 3.10 |
| H₂O, split | −1.08 | H–F 1.04, O–Cr 1.77 |
| CO₂ | −1.00 | O–Cr 2.14, C–F 2.73 |

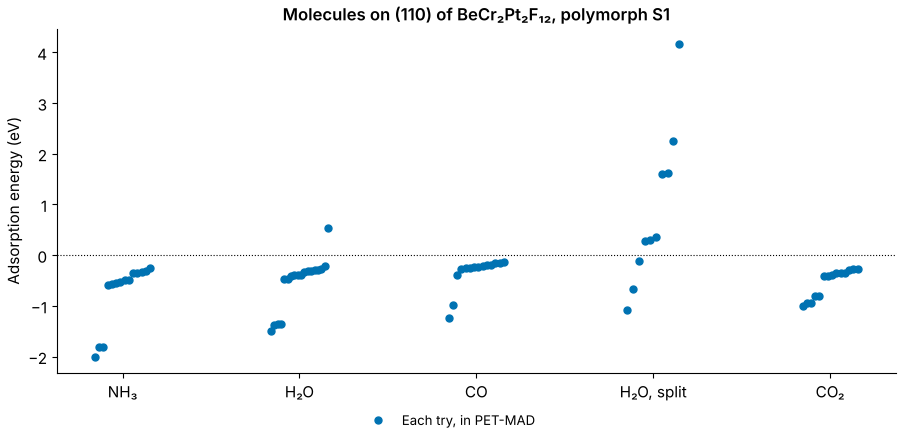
The adsorption energy at the end of each try that counts. Below zero the molecule is bound.

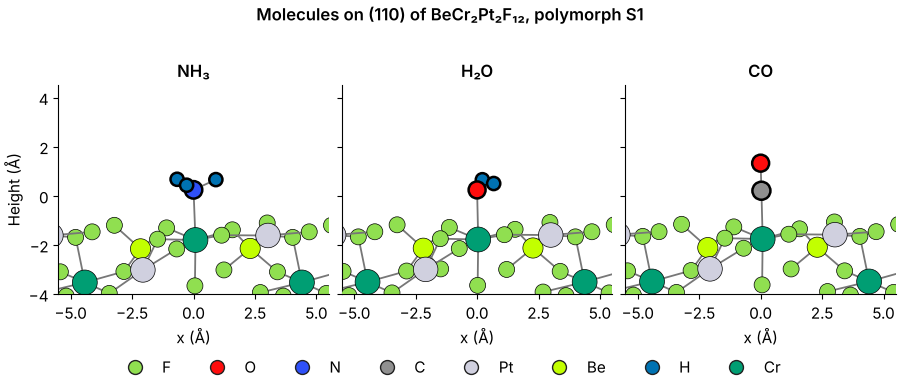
The geometries of the most strongly bound molecules in PET-MAD, seen along y, with a slice of the slab 7.2 Å deep. The molecule's atoms have heavy outlines and are drawn in front, and heights are from the face's outermost atom, which can lie outside the slice.

### Limits

These are static energies at 0 K for one molecule in each cell, with no zero-point energy or entropy. No barrier to splitting was calculated, and a search from random starts can miss the lowest site. Molecules with a spin, such as O₂, were left out, as PET-MAD has none. CO₂ was only started straight, and its lowest try stayed nearly so. Bent and bonded to the face, it might bind far more strongly. Spin–orbit coupling is left out, though it is strong in Pt. No try has a value in DFT, so these have no error bar.

## Bound pairs of defects in polymorph S1 of BeCr₂Pt₂F₁₂

Defects of opposite charge attract, and two antisites that undo each other can sit side by side. So the cheapest neutral exchanges or pairs of vacancies were put in one cell and relaxed, the first on its chosen site and the second on the nearest site of its kind. A vacancy near its own interstitial wasn't tried. Such a pair may heal, but where it doesn't it can be much cheaper than the two apart. Such a cell is neutral, but its dipole still meets its images. That is taken away as for two point charges, of the size that the two have when apart, in the static permittivity, and half of it joins the error bar, taken at their nominal charges if those are larger.

The supercell of 102 atoms, the settings of VASP's r²SCAN+rVV10+U, the formation energy and the crystal's chemical potentials are those of the native point defects. There the perfect cell's energy was −1257.9127 eV, and the band edges gave E_v = 2.044 eV and a gap of 1.78 eV.

### The Be-on-Pt antisite with the Pt-on-Be antisite

The two sites are 4.81 Å apart in the perfect crystal. VASP printed this energy after each step of the relaxation, in eV, and then these last iterations.

```
   1 F= -.12291979E+04 E0= -.12291979E+04  d E =-.187852E-05  mag=    35.9996
   1 F= -.12469006E+04 E0= -.12469006E+04  d E =-.124690E+04  mag=    36.0094
   2 F= -.12515248E+04 E0= -.12515248E+04  d E =-.125152E+04  mag=    36.0006
   3 F= -.12525007E+04 E0= -.12525007E+04  d E =-.125250E+04  mag=    35.9998
   4 F= -.12529342E+04 E0= -.12529342E+04  d E =-.125293E+04  mag=    36.0003
   5 F= -.12530854E+04 E0= -.12530854E+04  d E =-.125309E+04  mag=    36.0008
   6 F= -.12533078E+04 E0= -.12533078E+04  d E =-.125331E+04  mag=    35.9999
   7 F= -.12536164E+04 E0= -.12536164E+04  d E =-.125362E+04  mag=    35.9989
   8 F= -.12537560E+04 E0= -.12537560E+04  d E =-.125376E+04  mag=    36.0001
   9 F= -.12539493E+04 E0= -.12539493E+04  d E =-.125395E+04  mag=    35.9994
  10 F= -.12540070E+04 E0= -.12540070E+04  d E =-.125401E+04  mag=    35.9999
  11 F= -.12540534E+04 E0= -.12540534E+04  d E =-.125405E+04  mag=    35.9999
  12 F= -.12540887E+04 E0= -.12540887E+04  d E =-.125409E+04  mag=    35.9999
  13 F= -.12541042E+04 E0= -.12541042E+04  d E =-.125410E+04  mag=    35.9997
  14 F= -.12541217E+04 E0= -.12541217E+04  d E =-.125412E+04  mag=    36.0000
  15 F= -.12541287E+04 E0= -.12541287E+04  d E =-.125413E+04  mag=    35.9999
  16 F= -.12541393E+04 E0= -.12541393E+04  d E =-.125414E+04  mag=    36.0000
  17 F= -.12541415E+04 E0= -.12541415E+04  d E =-.125414E+04  mag=    36.0000
  18 F= -.12541457E+04 E0= -.12541457E+04  d E =-.125415E+04  mag=    35.9999
  19 F= -.12541469E+04 E0= -.12541469E+04  d E =-.125415E+04  mag=    35.9999
   1 F= -.12541482E+04 E0= -.12541482E+04  d E =-.444305E-18  mag=    36.0000

       N       E                     dE             d eps       ncg     rms          rms(c)
...
DAV:   3    -0.125417333450E+04    0.37804E-01   -0.28893E-02  2328   0.885E-01    0.898E-01
DAV:   4    -0.125414666003E+04    0.26674E-01   -0.85702E-02  2352   0.135E+00    0.263E-01
DAV:   5    -0.125414908492E+04   -0.24249E-02   -0.28113E-02  2168   0.462E-01    0.258E-01
DAV:   6    -0.125414879579E+04    0.28913E-03   -0.35717E-03  2752   0.194E-01    0.182E-01
DAV:   7    -0.125414839650E+04    0.39929E-03   -0.83706E-04  1448   0.123E-01    0.104E-01
DAV:   8    -0.125414822542E+04    0.17108E-03   -0.47449E-04  1136   0.978E-02
   1 F= -.12541482E+04 E0= -.12541482E+04  d E =-.444305E-18  mag=    36.0000

  free  energy   TOTEN  =     -1254.14822542 eV
  energy  without entropy=    -1254.14822542  energy(sigma->0) =    -1254.14822542
```

With the other k-point the same atoms gave this.

```
   1 F= -.12540385E+04 E0= -.12540385E+04  d E =-.115920E-30  mag=    36.0003
```

Among the native defects, the two relaxed states gave these values.

| State | E_defect − E_perfect (eV) | Far atoms' constant (V) | E_corr (eV) | E_f against the pure elements, at E_F = 0 (eV) |
|---|---|---|---|---|
| Be-on-Pt antisite at 0 | 41.148 | 0.000 | 0.000 | −5.86 |
| Pt-on-Be antisite at 0 | −37.235 | 0.000 | 0.000 | 9.78 |

The pair's cell lies −1254.1482 − (−1257.9127) = 3.764 eV from the perfect one, and its largest force ended at 0.073 eV/Å. The relaxation and the second sampling of k took 90 min of wall time on 16 CPU cores. Far apart the two are cheapest at charges 0 and 0, where they cost (41.148) + (0.000) + (−37.235) + (0.000) = 3.913 eV, counting each one's difference and its correction. Their binding energy is 3.913 − (3.764) = 0.15 ± 0.01 eV, where a positive value means that they attract. The error bar covers the k-points, the corrections and the three relaxations, and leaves out strain between images and the functional. An exchange adds and removes nothing, so the pair costs 3.76 eV under any conditions.

### The Be-on-Cr antisite with the Cr-on-Be antisite

The two sites are 3.21 Å apart in the perfect crystal. VASP printed this energy after each step of the relaxation, in eV, and then these last iterations.

```
   1 F= -.12467339E+04 E0= -.12467339E+04  d E =-.958868E-15  mag=    36.0005
   1 F= -.12518255E+04 E0= -.12518255E+04  d E =-.312992E-12  mag=    27.9940
   1 F= -.12524462E+04 E0= -.12524462E+04  d E =-.218877E-72  mag=    27.9998
   1 F= -.12527039E+04 E0= -.12527039E+04  d E =-.253677E-87  mag=    28.0000
   1 F= -.12529670E+04 E0= -.12529670E+04  d E =-.161155E-14  mag=    28.0000
   1 F= -.12532473E+04 E0= -.12532473E+04  d E =-.646267E-13  mag=    28.0007
   1 F= -.12535738E+04 E0= -.12535738E+04  d E =-.141433E-18  mag=    28.0007
   1 F= -.12538570E+04 E0= -.12538570E+04  d E =-.602346E-94  mag=    28.0000
   1 F= -.12538440E+04 E0= -.12538440E+04  d E =-.443445E-71  mag=    27.9996
   1 F= -.12542487E+04 E0= -.12542487E+04  d E =-.752490E-98  mag=    28.0000
   1 F= -.12543155E+04 E0= -.12543155E+04  d E =-.290914E-12  mag=    28.0000
   1 F= -.12544204E+04 E0= -.12544204E+04  d E =-.349982E-12  mag=    28.0000
   1 F= -.12545059E+04 E0= -.12545059E+04  d E =-.282381E-29  mag=    28.0000
   1 F= -.12545969E+04 E0= -.12545969E+04  d E =-.748146E-34  mag=    28.0000
   1 F= -.12546750E+04 E0= -.12546750E+04  d E =-.118840E-22  mag=    28.0000
   1 F= -.12547240E+04 E0= -.12547240E+04  d E =-.369151E-14  mag=    28.0000
   1 F= -.12547432E+04 E0= -.12547432E+04  d E =-.752976E-18  mag=    28.0000
   1 F= -.12547732E+04 E0= -.12547732E+04  d E =-.489441E-20  mag=    28.0000
   1 F= -.12547768E+04 E0= -.12547768E+04  d E =-.158990E-18  mag=    28.0000
   1 F= -.12547834E+04 E0= -.12547834E+04  d E =-.922679E-17  mag=    28.0000
   1 F= -.12547857E+04 E0= -.12547857E+04  d E =-.237382E-18  mag=    28.0000

       N       E                     dE             d eps       ncg     rms          rms(c)
...
DAV:   8    -0.125478979276E+04    0.49000E-02   -0.12330E-02  2312   0.393E-01    0.252E-01
DAV:   9    -0.125478722059E+04    0.25722E-02   -0.45631E-03  2488   0.359E-01    0.204E-01
DAV:  10    -0.125478708271E+04    0.13787E-03   -0.40154E-03  2032   0.161E-01    0.214E-01
DAV:  11    -0.125478650334E+04    0.57938E-03   -0.51288E-04  1136   0.110E-01    0.113E-01
DAV:  12    -0.125478577953E+04    0.72381E-03   -0.26259E-03  2296   0.218E-01    0.882E-02
DAV:  13    -0.125478571455E+04    0.64979E-04   -0.13178E-03  1624   0.117E-01
   1 F= -.12547857E+04 E0= -.12547857E+04  d E =-.237382E-18  mag=    28.0000

  free  energy   TOTEN  =     -1254.78571455 eV
  energy  without entropy=    -1254.78571455  energy(sigma->0) =    -1254.78571455
```

With the other k-point the same atoms gave this.

```
   1 F= -.12546738E+04 E0= -.12546738E+04  d E =-.298684E-21  mag=    28.0000
```

Among the native defects, the two relaxed states gave these values.

| State | E_defect − E_perfect (eV) | Far atoms' constant (V) | E_corr (eV) | E_f against the pure elements, at E_F = 0 (eV) |
|---|---|---|---|---|
| Be-on-Cr antisite at −1 | 12.516 | 0.080 | 0.485 | 3.51 |
| Cr-on-Be antisite at +1 | −9.370 | −0.076 | 0.481 | 0.60 |

The pair's cell lies −1254.7857 − (−1257.9127) = 3.127 eV from the perfect one, and its largest force ended at 0.106 eV/Å. The relaxation and the second sampling of k took 137 min of wall time on 16 CPU cores. Far apart the two are cheapest at charges −1 and +1, where they cost (12.516) + (0.485) + (−9.370) + (0.481) = 4.111 eV, counting each one's difference and its correction. Two such point charges attract by 1.018 eV among their images and by 0.974 eV alone, so +0.044 eV is added to the pair's cell. Their binding energy is 4.111 − (3.171) = 0.94 ± 0.14 eV, where a positive value means that they attract. The error bar covers the k-points, the corrections and the three relaxations, and leaves out strain between images and the functional. An exchange adds and removes nothing, so the pair costs 3.17 eV under any conditions.

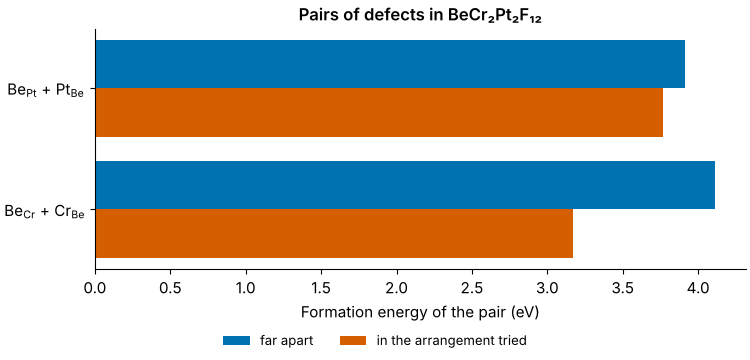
Each neutral pair's formation energy with its two defects far apart, and with the second on the nearest site of its kind to the first one's chosen site, which needn't be the closest pair in the crystal. The difference is their binding energy. A subscript is the site.

One arrangement of each pair was tried: the first defect on its chosen site, and the second on the nearest to that, which needn't be its own best. Another may bind more strongly. Only one start was given to the spins, and they needn't have ended as in the lone defects.

## Optical transitions of the defects in polymorph S1 of BeCr₂Pt₂F₁₂

Light moves an electron faster than the atoms can follow. So a defect absorbs at its level's distance from a band plus the energy by which its new charge then relaxes, and emits at that distance less the relaxation of its old one. Each of those relaxation energies needs one charge calculated with the atoms where the other charge had left them.

The supercell of 102 atoms, the settings of VASP's r²SCAN+rVV10+U, the formation energy and the crystal's chemical potentials are those of the native point defects. There the perfect cell's energy was −1257.9127 eV, and the band edges gave E_v = 2.044 eV and a gap of 1.78 eV.

In such a cell the atoms screen the old charge q′, and only the electrons screen the new one, q. A unit charge's images cost 0.6912 eV with the electronic permittivity (as DFT gave it for the dielectric response, with principal values of 2.58, 2.71 and 2.90) and 0.4045 eV with the static one, so the relaxed atoms hold a charge p = −q′(1 − 0.4045/0.6912). After Gake, Kumagai, Freysoldt and Oba, the correction is then the old charge's own, less 0.6912(q′ + p)², plus 0.6912(q + p)², less (q + p)C + (q − q′)C′. C is the constant by which the sudden change of potential at the far atoms differs from a point charge's, and C′ is the old charge's such constant, from its table. That point charge is put on the atom with the largest share of the orbital, if that is over a quarter, and otherwise on the defect. A transition's error bar has those two constants' scatter and the two states' change with k. Levels in the gap were taken with common defects first. The list needn't be complete, and some of its defects may be rare.

### The Pt-on-Cr antisite (0/−1)

Among the native defects, the two relaxed states gave these values.

| State | E_defect − E_perfect (eV) | Far atoms' constant (V) | E_corr (eV) | E_f against the pure elements, at E_F = 0 (eV) |
|---|---|---|---|---|
| Pt-on-Cr antisite at 0 | −29.723 | 0.000 | 0.000 | 9.84 |
| Pt-on-Cr antisite at −1 | −26.752 | −0.070 | 0.335 | 11.10 |

At charge 0, with the atoms of charge −1, VASP ended with these iterations and levels, in eV.

```
       N       E                     dE             d eps       ncg     rms          rms(c)
...
DAV:  21    -0.128709185186E+04    0.16731E-02   -0.49860E-02  2616   0.844E-01    0.234E+00
DAV:  22    -0.128709240228E+04   -0.55042E-03   -0.23367E-02  2176   0.374E-01    0.887E-01
DAV:  23    -0.128709301067E+04   -0.60839E-03   -0.46233E-03  2656   0.238E-01    0.998E-01
DAV:  24    -0.128709211361E+04    0.89707E-03   -0.89428E-03  2056   0.249E-01    0.700E-01
DAV:  25    -0.128709203087E+04    0.82738E-04   -0.22672E-03  1968   0.151E-01    0.378E-01
DAV:  26    -0.128709193958E+04    0.91286E-04   -0.52529E-04  1208   0.856E-02
   1 F= -.12870919E+04 E0= -.12870879E+04  d E =-.799916E-02  mag=    34.0001

  free  energy   TOTEN  =     -1287.09193958 eV
  energy  without entropy=    -1287.08394043  energy(sigma->0) =    -1287.08794000

 spin component 1
 k-point     1 :       0.2300    0.3530    0.2920
  band No.  band energies     occupation
    412       1.8305      1.00000
    413       1.8856      1.00000
    414       1.9045      1.00000
    415       1.9606      1.00000
    416       1.9794      1.00000
    417       2.0438      0.79659
    418       2.0673      0.20341
    419       3.9397      0.00000
    420       3.9685      0.00000
    421       4.0141      0.00000
    422       4.0336      0.00000
    423       4.2487      0.00000
 spin component 2
 k-point     1 :       0.2300    0.3530    0.2920
  band No.  band energies     occupation
    378       1.7717      1.00000
    379       1.8044      1.00000
    380       1.8618      1.00000
    381       1.8846      1.00000
    382       1.9441      1.00000
    383       1.9667      1.00000
    384       3.2861      0.00000
    385       3.4928      0.00000
    386       3.9803      0.00000
    387       4.0334      0.00000
    388       4.0742      0.00000
    389       4.1089      0.00000
```

This single point took 8 min of wall time on 16 CPU cores. Its potentials at the atoms were these, and are compared with those of the old charge's relaxed cell. Its atoms are Be 1 to 6, F 7 to 78, Cr 79 to 89 and Pt 90 to 102.

```
       1 -36.7524       2 -36.6148       3 -36.8120       4 -36.7481       5 -36.6158
       6 -36.8059       7 -81.9016       8 -81.9394       9 -82.3923      10 -82.3671
      11 -81.9399      12 -81.6523      13 -81.9051      14 -81.5799      15 -81.5791
      16 -81.6011      17 -81.5452      18 -81.6047      19 -81.9563      20 -81.9341
      21 -82.3697      22 -82.4545      23 -81.8706      24 -81.8821      25 -81.9262
      26 -81.6033      27 -81.5956      28 -81.5819      29 -81.5650      30 -81.5661
      31 -81.9351      32 -81.8776      33 -82.4501      34 -82.3638      35 -82.0210
      36 -81.6023      37 -81.8880      38 -81.6087      39 -81.5984      40 -81.6111
      41 -81.5197      42 -81.6873      43 -82.0349      44 -81.9162      45 -82.3792
      46 -82.5227      47 -82.1560      48 -81.9389      49 -81.9716      50 -81.6090
      51 -81.5688      52 -81.6193      53 -81.5833      54 -81.5672      55 -82.0368
      56 -81.8365      57 -82.3382      58 -82.4305      59 -82.0581      60 -81.6379
      61 -81.9315      62 -81.6106      63 -81.2860      64 -81.5592      65 -81.5287
      66 -81.5875      67 -81.9020      68 -81.8893      69 -82.4619      70 -82.3498
      71 -82.0099      72 -81.9857      73 -81.8938      74 -81.6147      75 -81.6501
      76 -81.2751      77 -81.4949      78 -81.5483      79-159.9019      80-159.8690
      81-159.7783      82-159.8566      83-159.9170      84-159.9249      85-159.8476
      86-159.8869      87-159.9763      88-159.8643      89-159.8633      90 -76.1873
      91 -76.2027      92 -76.2307      93 -76.2122      94 -76.2945      95 -76.2218
      96 -76.2679      97 -76.3867      98 -77.4470      99 -76.2526     100 -76.4571
     101 -76.2243     102 -76.4446
```

Here p = 0.415, and C = 0.149 V with a scatter of 0.107 V, so the correction is 0.335 − 0.6912 × (−0.585)² + 0.6912 × (0.415)² − (0.415)(0.149) − (+1)(−0.070) = +0.225 eV. Charge 0 then relaxes by (−1287.0879 + (0.225)) − (−1287.6359 + (0.000)) = 0.77 eV. At these atoms the hole is spread widely enough to count as a band's, so the defect's own relaxation energy may be larger than this.

At charge −1, with the atoms of charge 0, VASP ended with these iterations and levels, in eV.

```
       N       E                     dE             d eps       ncg     rms          rms(c)
...
DAV:  14    -0.128404054702E+04   -0.36035E-02   -0.69168E-02  2392   0.632E-01    0.150E+00
DAV:  15    -0.128404499419E+04   -0.44472E-02   -0.34282E-02  2784   0.460E-01    0.901E-01
DAV:  16    -0.128404557487E+04   -0.58068E-03   -0.14734E-02  3032   0.322E-01    0.624E-01
DAV:  17    -0.128404602269E+04   -0.44782E-03   -0.56976E-03  2288   0.185E-01    0.287E-01
DAV:  18    -0.128404606128E+04   -0.38587E-04   -0.28863E-03  1784   0.140E-01    0.194E-01
DAV:  19    -0.128404602432E+04    0.36953E-04   -0.19136E-03  1448   0.140E-01
   1 F= -.12840460E+04 E0= -.12840456E+04  d E =-.754431E-03  mag=    34.9997

  free  energy   TOTEN  =     -1284.04602432 eV
  energy  without entropy=    -1284.04526989  energy(sigma->0) =    -1284.04564711

 spin component 1
 k-point     1 :       0.2300    0.3530    0.2920
  band No.  band energies     occupation
    413       2.0981      1.00000
    414       2.1448      1.00000
    415       2.1703      1.00000
    416       2.1968      1.00000
    417       3.0982      1.00000
    418       3.8934      0.98999
    419       3.9592      0.01000
    420       3.9881      0.00001
    421       4.0739      0.00000
    422       4.1789      0.00000
    423       4.2554      0.00000
    424       4.2736      0.00000
 spin component 2
 k-point     1 :       0.2300    0.3530    0.2920
  band No.  band energies     occupation
    378       2.0121      1.00000
    379       2.1051      1.00000
    380       2.1497      1.00000
    381       2.1836      1.00000
    382       2.2367      1.00000
    383       2.3152      1.00000
    384       4.0653      0.00000
    385       4.0955      0.00000
    386       4.2113      0.00000
    387       4.2758      0.00000
    388       4.4372      0.00000
    389       4.5124      0.00000
```

This single point took 6 min of wall time on 16 CPU cores. Its potentials at the atoms were these, and are compared with those of the old charge's relaxed cell. Its atoms are Be 1 to 6, F 7 to 78, Cr 79 to 89 and Pt 90 to 102.

```
       1 -36.9929       2 -36.8351       3 -36.9703       4 -37.0052       5 -36.8064
       6 -36.9315       7 -81.9009       8 -81.9229       9 -82.2301      10 -82.3180
      11 -82.0515      12 -81.6905      13 -82.0065      14 -81.8592      15 -81.5557
      16 -81.8558      17 -81.8236      18 -81.8395      19 -81.7943      20 -82.0964
      21 -82.3898      22 -82.4307      23 -81.7716      24 -81.8159      25 -82.1208
      26 -81.9017      27 -81.7451      28 -81.6241      29 -81.8258      30 -81.8226
      31 -81.9452      32 -81.9163      33 -82.1168      34 -82.3837      35 -81.9020
      36 -81.8176      37 -82.1078      38 -81.8318      39 -81.6088      40 -81.7541
      41 -81.8446      42 -81.7418      43 -81.5571      44 -82.0313      45 -82.3106
      46 -82.2212      47 -81.0764      48 -81.8129      49 -82.0661      50 -81.8600
      51 -81.7740      52 -81.6383      53 -81.7216      54 -81.8792      55 -81.7256
      56 -82.0233      57 -82.4041      58 -82.0877      59 -81.7720      60 -81.6698
      61 -81.9488      62 -81.7679      63 -81.1712      64 -81.7117      65 -81.7541
      66 -81.7510      67 -81.7856      68 -81.9506      69 -82.1050      70 -82.3422
      71 -81.0550      72 -81.6258      73 -82.0450      74 -81.8313      75 -81.6292
      76 -81.2104      77 -81.7834      78 -81.8038      79-160.0205      80-160.0451
      81-159.3169      82-160.0662      83-160.0049      84-160.0161      85-159.3894
      86-160.1247      87-159.8388      88-160.0354      89-159.9852      90 -76.2382
      91 -76.1487      92 -76.2768      93 -76.1497      94 -75.9554      95 -76.0932
      96 -76.1682      97 -76.1393      98 -76.0832      99 -76.0691     100 -75.7006
     101 -76.0962     102 -75.7550
```

Here p = 0.000, and C = −0.171 V with a scatter of 0.137 V, so the correction is 0.000 − 0.6912 × (0.000)² + 0.6912 × (−1.000)² − (−1.000)(−0.171) − (−1)(0.000) = +0.520 eV. Charge −1 then relaxes by (−1284.0457 + (0.520)) − (−1284.6645 + (0.335)) = 0.80 eV.

The level is the difference of the two formation energies, 11.10 − (9.84) = 1.26 eV above the valence band. A carrier spread out at the other charge's atoms, so the marked energies may be only bounds, with no band shape.

| The carrier comes from or goes to the | Zero-phonon line (eV) | Absorption (eV) | Emission (eV) | Width at 300 K (eV) |
|---|---|---|---|---|
| conduction band | 1.78 − 1.26 = 0.52 | 0.52 + 0.77 = 1.29 ± 0.07 or more | 0.52 − 0.80 = −0.28 ± 0.14 (so no light) |  |
| valence band | 1.26 | 1.26 + 0.80 = 2.07 ± 0.14 | 1.26 − 0.77 = 0.49 ± 0.07 or less |  |

### The F interstitial (0/−1)

Among the native defects, the two relaxed states gave these values.

| State | E_defect − E_perfect (eV) | Far atoms' constant (V) | E_corr (eV) | E_f against the pure elements, at E_F = 0 (eV) |
|---|---|---|---|---|
| F interstitial at 0 | −3.753 | 0.000 | 0.000 | −0.90 |
| F interstitial at −1 | −0.538 | −0.092 | 0.312 | 0.59 |

At charge 0, with the atoms of charge −1, VASP ended with these iterations and levels, in eV.

```
       N       E                     dE             d eps       ncg     rms          rms(c)
...
DAV:  17    -0.126053234730E+04    0.81823E-03   -0.13827E-02  2736   0.260E-01    0.352E-01
DAV:  18    -0.126053010001E+04    0.22473E-02   -0.10950E-02  2176   0.274E-01    0.464E-01
DAV:  19    -0.126052865182E+04    0.14482E-02   -0.69792E-03  2592   0.220E-01    0.187E-01
DAV:  20    -0.126052841419E+04    0.23763E-03   -0.18877E-03  1784   0.169E-01    0.165E-01
DAV:  21    -0.126052807085E+04    0.34334E-03   -0.21522E-03  1752   0.162E-01    0.131E-01
DAV:  22    -0.126052806969E+04    0.11601E-05   -0.10962E-03  1264   0.110E-01
   1 F= -.12605281E+04 E0= -.12605278E+04  d E =-.511847E-03  mag=    34.9999

  free  energy   TOTEN  =     -1260.52806969 eV
  energy  without entropy=    -1260.52755785  energy(sigma->0) =    -1260.52781377

 spin component 1
 k-point     1 :       0.2300    0.3530    0.2920
  band No.  band energies     occupation
    418       1.6523      1.00000
    419       1.6948      1.00000
    420       1.7315      1.00000
    421       1.7634      1.00000
    422       1.8041      1.00000
    423       1.8328      0.99357
    424       1.9031      0.00644
    425       3.6912      0.00000
    426       3.8598      0.00000
    427       3.8712      0.00000
    428       3.9324      0.00000
    429       4.1055      0.00000
 spin component 2
 k-point     1 :       0.2300    0.3530    0.2920
  band No.  band energies     occupation
    383       1.5865      1.00000
    384       1.6033      1.00000
    385       1.6603      1.00000
    386       1.6869      1.00000
    387       1.7250      1.00000
    388       1.7666      1.00000
    389       3.6390      0.00000
    390       3.8697      0.00000
    391       3.8861      0.00000
    392       3.9558      0.00000
    393       4.1063      0.00000
    394       4.2063      0.00000
```

This single point took 5 min of wall time on 16 CPU cores. Its potentials at the atoms were these, and are compared with those of the old charge's relaxed cell. Its atoms are Be 1 to 6, F 7 to 79, Cr 80 to 91 and Pt 92 to 103.

```
       1 -36.5638       2 -36.5724       3 -36.6555       4 -36.6719       5 -36.4713
       6 -36.4444       7 -82.0362       8 -81.9777       9 -82.5281      10 -82.7284
      11 -82.0029      12 -81.5797      13 -81.7948      14 -81.5950      15 -81.4865
      16 -81.4807      17 -81.2213      18 -81.4548      19 -81.9302      20 -81.6531
      21 -82.5409      22 -82.4321      23 -81.5925      24 -82.0568      25 -81.9555
      26 -81.1575      27 -81.4718      28 -81.5176      29 -81.4359      30 -81.2438
      31 -82.0040      32 -82.1849      33 -82.6988      34 -82.5228      35 -82.0001
      36 -81.6458      37 -81.9100      38 -81.5915      39 -81.4918      40 -81.4668
      41 -81.4154      42 -81.5044      43 -82.0864      44 -81.9439      45 -82.5370
      46 -82.5729      47 -81.6053      48 -82.0004      49 -81.9906      50 -80.9867
      51 -81.5014      52 -81.3504      53 -81.4565      54 -81.4488      55 -81.9882
      56 -82.0631      57 -82.6433      58 -82.4831      59 -82.0074      60 -81.6138
      61 -81.8060      62 -81.6324      63 -81.3016      64 -81.2793      65 -80.9616
      66 -81.4280      67 -82.0094      68 -81.8085      69 -82.6716      70 -82.5834
      71 -81.6192      72 -81.9731      73 -81.9970      74 -79.6869      75 -81.3962
      76 -81.5372      77 -81.4953      78 -80.9608      79 -79.8425      80-159.9200
      81-159.8916      82-159.9065      83-159.2043      84-159.8846      85-159.8898
      86-159.8447      87-159.6367      88-159.8423      89-159.8838      90-159.8763
      91-159.4665      92 -76.4910      93 -76.5446      94 -76.4091      95 -76.4282
      96 -76.4483      97 -76.3767      98 -76.4576      99 -76.3778     100 -77.0168
     101 -76.4677     102 -76.6466     103 -76.4871
```

Here p = 0.415, and C = 0.137 V with a scatter of 0.084 V, so the correction is 0.312 − 0.6912 × (−0.585)² + 0.6912 × (0.415)² − (0.415)(0.137) − (+1)(−0.092) = +0.230 eV. Charge 0 then relaxes by (−1260.5278 + (0.230)) − (−1261.6655 + (0.000)) = 1.37 eV. At these atoms the hole is spread widely enough to count as a band's, so the defect's own relaxation energy may be larger than this.

At charge −1, with the atoms of charge 0, VASP ended with these iterations and levels, in eV.

```
       N       E                     dE             d eps       ncg     rms          rms(c)
...
DAV:  17    -0.125783533470E+04   -0.13059E-02   -0.16699E-02  2528   0.212E-01    0.302E-01
DAV:  18    -0.125783631827E+04   -0.98357E-03   -0.92740E-03  1488   0.129E-01    0.226E-01
DAV:  19    -0.125783688649E+04   -0.56823E-03   -0.57958E-03  1112   0.106E-01    0.205E-01
DAV:  20    -0.125783722659E+04   -0.34010E-03   -0.40334E-03  1232   0.111E-01    0.154E-01
DAV:  21    -0.125783747427E+04   -0.24768E-03   -0.30294E-03  1288   0.116E-01    0.118E-01
DAV:  22    -0.125783762388E+04   -0.14962E-03   -0.17316E-03  1120   0.993E-02
   1 F= -.12578376E+04 E0= -.12578374E+04  d E =-.424985E-03  mag=    35.9999

  free  energy   TOTEN  =     -1257.83762388 eV
  energy  without entropy=    -1257.83719890  energy(sigma->0) =    -1257.83741139

 spin component 1
 k-point     1 :       0.2300    0.3530    0.2920
  band No.  band energies     occupation
    419       2.0834      1.00000
    420       2.1464      1.00000
    421       2.1802      1.00000
    422       2.2347      1.00000
    423       2.4233      1.00000
    424       3.9645      0.99478
    425       4.0369      0.00522
    426       4.0764      0.00000
    427       4.1208      0.00000
    428       4.2445      0.00000
    429       4.3159      0.00000
    430       4.3382      0.00000
 spin component 2
 k-point     1 :       0.2300    0.3530    0.2920
  band No.  band energies     occupation
    383       2.0687      1.00000
    384       2.1371      1.00000
    385       2.1582      1.00000
    386       2.1937      1.00000
    387       2.2485      1.00000
    388       3.1730      1.00000
    389       4.1758      0.00000
    390       4.2223      0.00000
    391       4.2395      0.00000
    392       4.3470      0.00000
    393       4.5111      0.00000
    394       4.5916      0.00000
```

This single point took 7 min of wall time on 16 CPU cores. Its potentials at the atoms were these, and are compared with those of the old charge's relaxed cell. Its atoms are Be 1 to 6, F 7 to 79, Cr 80 to 91 and Pt 92 to 103.

```
       1 -36.9946       2 -36.9800       3 -37.0109       4 -37.0160       5 -36.9836
       6 -36.9598       7 -81.7521       8 -81.9039       9 -82.2863      10 -81.7747
      11 -82.0061      12 -81.7424      13 -81.7346      14 -81.7405      15 -81.7762
      16 -81.8267      17 -81.7426      18 -81.8430      19 -81.9440      20 -81.6833
      21 -82.1980      22 -82.2813      23 -81.7585      24 -81.8499      25 -81.9892
      26 -81.6785      27 -81.7683      28 -81.7807      29 -81.7830      30 -81.7171
      31 -81.9465      32 -81.5614      33 -82.0177      34 -82.2834      35 -82.0096
      36 -81.7756      37 -81.9157      38 -81.7048      39 -81.8014      40 -81.8459
      41 -81.7728      42 -81.7546      43 -81.9088      44 -81.8928      45 -82.2740
      46 -82.2283      47 -81.7594      48 -81.9612      49 -81.8903      50 -81.6901
      51 -81.7936      52 -81.7999      53 -81.6861      54 -81.7981      55 -81.9060
      56 -81.8446      57 -82.1455      58 -82.0183      59 -81.9820      60 -81.7859
      61 -81.7329      62 -81.6474      63 -81.7338      64 -81.8020      65 -81.6537
      66 -81.8007      67 -81.8664      68 -81.6631      69 -82.1724      70 -82.1985
      71 -81.7255      72 -81.8010      73 -81.8713      74 -81.4800      75 -81.7718
      76 -81.7860      77 -81.7342      78 -81.7231      79 -78.4198      80-159.9189
      81-159.9290      82-159.8460      83-159.7967      84-159.9576      85-159.6903
      86-159.9430      87-159.9270      88-159.9153      89-159.9077      90-159.9269
      91-159.8522      92 -75.9883      93 -75.8004      94 -76.0511      95 -76.0842
      96 -76.0480      97 -76.0671      98 -76.0434      99 -76.0905     100 -76.1792
     101 -75.8611     102 -75.8875     103 -76.0722
```

Here p = 0.000, and C = −0.167 V with a scatter of 0.076 V, so the correction is 0.000 − 0.6912 × (0.000)² + 0.6912 × (−1.000)² − (−1.000)(−0.167) − (−1)(0.000) = +0.524 eV. Charge −1 then relaxes by (−1257.8374 + (0.524)) − (−1258.4506 + (0.312)) = 0.82 eV. At these atoms the electron is spread widely enough to count as a band's, so the defect's own relaxation energy may be larger than this.

The level is the difference of the two formation energies, 0.59 − (−0.90) = 1.48 eV above the valence band. No band shape: the two structures differ by up to 1.3 Å, by a rebuilding or a change of site, so absorption and emission needn't belong to one cycle. A carrier spread out at the other charge's atoms, so the marked energies may be only bounds, with no band shape.

| The carrier comes from or goes to the | Zero-phonon line (eV) | Absorption (eV) | Emission (eV) | Width at 300 K (eV) |
|---|---|---|---|---|
| conduction band | 1.78 − 1.48 = 0.30 | 0.30 + 1.37 = 1.67 ± 0.08 or more | 0.30 − 0.82 = −0.52 ± 0.09 or less (so no light) |  |
| valence band | 1.48 | 1.48 + 0.82 = 2.31 ± 0.09 or more | 1.48 − 1.37 = 0.12 ± 0.08 or less |  |

### The F vacancy (0/−1)

Among the native defects, the two relaxed states gave these values.

| State | E_defect − E_perfect (eV) | Far atoms' constant (V) | E_corr (eV) | E_f against the pure elements, at E_F = 0 (eV) |
|---|---|---|---|---|
| F vacancy at 0 | 6.175 | 0.000 | 0.000 | 3.32 |
| F vacancy at −1 | 8.915 | −0.021 | 0.383 | 4.40 |

At charge 0, with the atoms of charge −1, VASP ended with these iterations and levels, in eV.

```
       N       E                     dE             d eps       ncg     rms          rms(c)
...
DAV:  14    -0.125151229738E+04    0.47753E-02   -0.70258E-02  2528   0.643E-01    0.959E-01
DAV:  15    -0.125150858103E+04    0.37163E-02   -0.17753E-02  2616   0.433E-01    0.533E-01
DAV:  16    -0.125150555411E+04    0.30269E-02   -0.10388E-02  2704   0.338E-01    0.281E-01
DAV:  17    -0.125150301715E+04    0.25370E-02   -0.70140E-03  2696   0.335E-01    0.256E-01
DAV:  18    -0.125150238255E+04    0.63460E-03   -0.55413E-03  2616   0.254E-01    0.168E-01
DAV:  19    -0.125150227367E+04    0.10888E-03   -0.10022E-03  1480   0.997E-02
   1 F= -.12515023E+04 E0= -.12515020E+04  d E =-.619262E-03  mag=    35.0000

  free  energy   TOTEN  =     -1251.50227367 eV
  energy  without entropy=    -1251.50165440  energy(sigma->0) =    -1251.50196404

 spin component 1
 k-point     1 :       0.2300    0.3530    0.2920
  band No.  band energies     occupation
    411       1.7362      1.00000
    412       1.7657      1.00000
    413       1.7871      1.00000
    414       1.8169      1.00000
    415       1.9135      0.99901
    416       1.9223      0.99319
    417       1.9914      0.00780
    418       3.2222      0.00000
    419       3.8521      0.00000
    420       3.9369      0.00000
    421       3.9708      0.00000
    422       4.0326      0.00000
 spin component 2
 k-point     1 :       0.2300    0.3530    0.2920
  band No.  band energies     occupation
    376       1.7130      1.00000
    377       1.7404      1.00000
    378       1.7595      1.00000
    379       1.7811      1.00000
    380       1.9030      1.00000
    381       1.9066      1.00000
    382       3.0443      0.00000
    383       3.8914      0.00000
    384       3.9862      0.00000
    385       4.0115      0.00000
    386       4.0559      0.00000
    387       4.2964      0.00000
```

This single point took 6 min of wall time on 16 CPU cores. Its potentials at the atoms were these, and are compared with those of the old charge's relaxed cell. Its atoms are Be 1 to 6, F 7 to 77, Cr 78 to 89 and Pt 90 to 101.

```
       1 -36.7320       2 -36.8162       3 -36.7234       4 -36.8271       5 -36.8098
       6 -36.8356       7 -81.0286       8 -82.0030       9 -82.5055      10 -82.9019
      11 -81.9740      12 -81.5804      13 -82.1288      14 -81.7234      15 -81.5052
      16 -81.3601      17 -81.5328      18 -81.5580      19 -81.9965      20 -82.0298
      21 -82.4935      22 -82.4299      23 -81.7460      24 -82.1747      25 -82.0157
      26 -81.6806      27 -81.5815      28 -81.6514      29 -81.6529      30 -81.6519
      31 -82.0731      32 -82.0732      33 -82.5209      34 -82.8528      35 -81.9813
      36 -81.6218      37 -81.2403      38 -81.6688      39 -81.5411      40 -81.5836
      41 -81.3848      42 -81.5987      43 -81.9726      44 -81.9237      45 -82.4428
      46 -82.4070      47 -81.6576      48 -82.0494      49 -81.9854      50 -81.6412
      51 -81.6717      52 -81.6438      53 -81.6433      54 -81.6185      55 -81.9773
      56 -82.0715      57 -82.5005      58 -81.9882      59 -81.6623      60 -82.0160
      61 -81.7431      62 -81.5628      63 -81.5482      64 -81.5422      65 -81.5289
      66 -82.1490      67 -81.9720      68 -82.3941      69 -82.5431      70 -81.7436
      71 -81.9937      72 -82.0912      73 -81.6946      74 -81.6153      75 -81.6241
      76 -81.6984      77 -81.6386      78-159.7742      79-159.9548      80-160.0864
      81-159.9736      82-159.8933      83-159.9558      84-159.9663      85-159.8569
      86-159.9241      87-160.1337      88-159.9694      89-159.9582      90 -76.7545
      91 -76.7919      92 -76.3017      93 -76.2956      94 -76.3348      95 -76.4674
      96 -76.2467      97 -76.2448      98 -76.5626      99 -76.3100     100 -76.2898
     101 -76.2485
```

Here p = 0.415, and C = 0.098 V with a scatter of 0.077 V, so the correction is 0.383 − 0.6912 × (−0.585)² + 0.6912 × (0.415)² − (0.415)(0.098) − (+1)(−0.021) = +0.246 eV. Charge 0 then relaxes by (−1251.5020 + (0.246)) − (−1251.7373 + (0.000)) = 0.48 eV.

At charge −1, with the atoms of charge 0, VASP ended with these iterations and levels, in eV.

```
       N       E                     dE             d eps       ncg     rms          rms(c)
...
DAV:  12    -0.124877529797E+04    0.20515E-01   -0.19995E-01  2912   0.118E+00    0.267E+00
DAV:  13    -0.124878265624E+04   -0.73583E-02   -0.73948E-02  2312   0.658E-01    0.155E+00
DAV:  14    -0.124878405601E+04   -0.13998E-02   -0.30636E-02  3024   0.426E-01    0.685E-01
DAV:  15    -0.124878367934E+04    0.37667E-03   -0.62538E-03  2920   0.262E-01    0.300E-01
DAV:  16    -0.124878339410E+04    0.28524E-03   -0.50770E-03  2824   0.250E-01    0.194E-01
DAV:  17    -0.124878333221E+04    0.61891E-04   -0.18459E-03  1888   0.143E-01
   1 F= -.12487833E+04 E0= -.12487833E+04  d E =-.437404E-27  mag=    36.0003

  free  energy   TOTEN  =     -1248.78333221 eV
  energy  without entropy=    -1248.78333221  energy(sigma->0) =    -1248.78333221

 spin component 1
 k-point     1 :       0.2300    0.3530    0.2920
  band No.  band energies     occupation
    412       2.5517      1.00000
    413       2.7375      1.00000
    414       2.9441      1.00000
    415       2.9775      1.00000
    416       3.2402      1.00000
    417       3.5491      1.00000
    418       3.8571      0.00000
    419       3.9527      0.00000
    420       3.9731      0.00000
    421       4.1638      0.00000
    422       4.1862      0.00000
    423       4.2089      0.00000
 spin component 2
 k-point     1 :       0.2300    0.3530    0.2920
  band No.  band energies     occupation
    376       2.5382      1.00000
    377       2.7246      1.00000
    378       2.9353      1.00000
    379       2.9705      1.00000
    380       3.2197      1.00000
    381       3.5244      1.00000
    382       3.9437      0.00000
    383       4.0368      0.00000
    384       4.0968      0.00000
    385       4.3065      0.00000
    386       4.3781      0.00000
    387       4.4633      0.00000
```

This single point took 6 min of wall time on 16 CPU cores. Its potentials at the atoms were these, and are compared with those of the old charge's relaxed cell. Its atoms are Be 1 to 6, F 7 to 77, Cr 78 to 89 and Pt 90 to 101.

```
       1 -37.0970       2 -37.0993       3 -37.1422       4 -37.0811       5 -37.2432
       6 -37.2345       7 -80.4149       8 -81.9200       9 -82.2484      10 -81.9050
      11 -82.0614      12 -81.7963      13 -81.9158      14 -81.8044      15 -81.8042
      16 -81.6539      17 -81.8673      18 -81.8943      19 -82.1212      20 -82.0086
      21 -82.4042      22 -82.4498      23 -81.8673      24 -81.2872      25 -82.1840
      26 -81.7245      27 -81.7572      28 -81.8478      29 -81.9235      30 -81.9453
      31 -81.8709      32 -81.9913      33 -82.2335      34 -81.8920      35 -82.1894
      36 -81.7323      37 -80.5668      38 -81.9540      39 -81.9181      40 -81.9739
      41 -81.7369      42 -82.0015      43 -82.1462      44 -81.9199      45 -82.4706
      46 -82.4915      47 -81.9558      48 -81.9937      49 -82.2122      50 -81.8360
      51 -81.9047      52 -81.9948      53 -81.9716      54 -81.7893      55 -82.0369
      56 -81.1941      57 -82.4038      58 -82.1975      59 -81.9505      60 -82.1079
      61 -81.9082      62 -81.9677      63 -81.9691      64 -81.9619      65 -81.8720
      66 -82.0171      67 -82.1253      68 -82.5225      69 -82.4019      70 -81.7978
      71 -82.0324      72 -82.1858      73 -81.9501      74 -81.9744      75 -81.9820
      76 -81.8395      77 -82.0231      78-159.7767      79-160.1486      80-160.0029
      81-160.0886      82-160.0602      83-160.1653      84-160.1470      85-159.8366
      86-160.2111      87-160.1094      88-160.1903      89-160.2177      90 -74.6223
      91 -74.5923      92 -76.2637      93 -76.2425      94 -76.1799      95 -75.9380
      96 -76.3221      97 -76.3124      98 -75.9561      99 -76.1864     100 -76.3177
     101 -76.3368
```

Here p = 0.000, and C = −0.086 V with a scatter of 0.081 V, so the correction is 0.000 − 0.6912 × (0.000)² + 0.6912 × (−1.000)² − (−1.000)(−0.086) − (−1)(0.000) = +0.605 eV. Charge −1 then relaxes by (−1248.7833 + (0.605)) − (−1248.9978 + (0.383)) = 0.44 eV.

The level is the difference of the two formation energies, 4.40 − (3.32) = 1.08 eV above the valence band. Between the two relaxed structures the atoms move by ΔQ = √(Σ m Δr²) = 2.31 amu^½ Å, and the furthest by 0.15 Å. At charge 0 a hole is on a host Pt 1.7 Å away. ΔQ counts only the supercell's atoms, so the frequency takes the relaxation energies E′ before any correction, 0.235 eV at charge 0 and 0.214 eV at −1. Taking that one coordinate as harmonic, ħω = ħ√(2E′)/ΔQ is then 19.2 and 18.3 meV. The Huang–Rhys factors, the corrected energies over those, are 25.0 and 23.8. An emission band's width is √(8 ln 2) S_g ħω_g √(coth(ħω_e/2kT)/S_e), where g is the state that it ends in and e the one that it starts from.

| The carrier comes from or goes to the | Zero-phonon line (eV) | Absorption (eV) | Emission (eV) | Width at 300 K (eV) |
|---|---|---|---|---|
| conduction band | 1.78 − 1.08 = 0.70 | 0.70 + 0.48 = 1.19 ± 0.10 | 0.70 − 0.44 = 0.27 ± 0.09 | 0.34 |
| valence band | 1.08 | 1.08 + 0.44 = 1.52 ± 0.09 | 1.08 − 0.48 = 0.60 ± 0.10 | 0.40 |

### The Pt-on-Be antisite (0/−1)

Among the native defects, the two relaxed states gave these values.

| State | E_defect − E_perfect (eV) | Far atoms' constant (V) | E_corr (eV) | E_f against the pure elements, at E_F = 0 (eV) |
|---|---|---|---|---|
| Pt-on-Be antisite at 0 | −37.235 | 0.000 | 0.000 | 9.78 |
| Pt-on-Be antisite at −1 | −33.689 | −0.206 | 0.199 | 11.48 |

At charge 0, with the atoms of charge −1, VASP ended with these iterations and levels, in eV.

```
       N       E                     dE             d eps       ncg     rms          rms(c)
...
DAV:  13    -0.129456821741E+04   -0.71891E-02   -0.71644E-02  2600   0.760E-01    0.161E+00
DAV:  14    -0.129457184037E+04   -0.36230E-02   -0.36760E-02  2944   0.516E-01    0.963E-01
DAV:  15    -0.129457189506E+04   -0.54693E-04   -0.11628E-02  2984   0.333E-01    0.507E-01
DAV:  16    -0.129457131749E+04    0.57757E-03   -0.60566E-03  2840   0.286E-01    0.271E-01
DAV:  17    -0.129457146071E+04   -0.14322E-03   -0.39611E-03  2672   0.217E-01    0.189E-01
DAV:  18    -0.129457151581E+04   -0.55099E-04   -0.10317E-03  1368   0.107E-01
   1 F= -.12945715E+04 E0= -.12945715E+04  d E =-.219927E-14  mag=    36.0000

  free  energy   TOTEN  =     -1294.57151581 eV
  energy  without entropy=    -1294.57151581  energy(sigma->0) =    -1294.57151581

 spin component 1
 k-point     1 :       0.2300    0.3530    0.2920
  band No.  band energies     occupation
    419       2.0810      1.00000
    420       2.1070      1.00000
    421       2.1441      1.00000
    422       2.1520      1.00000
    423       2.2345      1.00000
    424       2.2525      1.00000
    425       2.4773      0.00000
    426       3.9719      0.00000
    427       4.0802      0.00000
    428       4.1775      0.00000
    429       4.2686      0.00000
    430       4.2991      0.00000
 spin component 2
 k-point     1 :       0.2300    0.3530    0.2920
  band No.  band energies     occupation
    383       2.0651      1.00000
    384       2.0907      1.00000
    385       2.1326      1.00000
    386       2.1422      1.00000
    387       2.2292      1.00000
    388       2.2509      1.00000
    389       2.5692      0.00000
    390       4.1271      0.00000
    391       4.2528      0.00000
    392       4.3003      0.00000
    393       4.3621      0.00000
    394       4.4950      0.00000
```

This single point took 6 min of wall time on 16 CPU cores. Its potentials at the atoms were these, and are compared with those of the old charge's relaxed cell. Its atoms are Be 1 to 5, F 6 to 77, Cr 78 to 89 and Pt 90 to 102.

```
       1 -36.6952       2 -36.7896       3 -36.6542       4 -36.7903       5 -36.8455
       6 -81.6533       7 -81.8396       8 -82.1790       9 -82.1517      10 -81.7066
      11 -81.4148      12 -81.9114      13 -81.4894      14 -81.4286      15 -81.4685
      16 -81.5936      17 -81.5398      18 -81.5400      19 -81.8209      20 -82.1305
      21 -82.1230      22 -81.3611      23 -81.6756      24 -81.8249      25 -81.6283
      26 -81.4217      27 -81.4422      28 -81.7922      29 -81.8220      30 -81.6784
      31 -81.9239      32 -82.1838      33 -82.1476      34 -81.6949      35 -81.3888
      36 -81.8175      37 -81.7434      38 -81.3612      39 -81.4830      40 -81.5032
      41 -81.6206      42 -81.6880      43 -81.8009      44 -82.1409      45 -82.1332
      46 -81.3717      47 -81.6474      48 -82.0149      49 -81.8956      50 -81.5100
      51 -81.1402      52 -82.5542      53 -81.5599      54 -81.6764      55 -81.7350
      56 -82.1338      57 -82.2582      58 -81.5628      59 -81.4286      60 -82.4425
      61 -81.6290      62 -81.4346      63 -81.6498      64 -81.8211      65 -81.5163
      66 -81.6600      67 -81.9809      68 -82.1146      69 -82.1789      70 -81.3631
      71 -81.6908      72 -81.8165      73 -82.2742      74 -80.8636      75 -81.5300
      76 -81.4587      77 -82.4928      78-159.6510      79-159.9336      80-159.6617
      81-160.0023      82-159.7253      83-159.9787      84-159.4998      85-159.8352
      86-159.5696      87-159.8001      88-159.6811      89-160.4584      90 -75.9871
      91 -75.9410      92 -75.9808      93 -75.9348      94 -76.1601      95 -75.9666
      96 -76.0194      97 -75.9049      98 -77.0071      99 -76.1022     100 -75.9995
     101 -76.0251     102 -75.9214
```

Here p = 0.415, and C = 0.088 V with a scatter of 0.083 V, so the correction is 0.199 − 0.6912 × (−0.585)² + 0.6912 × (0.415)² − (0.415)(0.088) − (+1)(−0.206) = +0.250 eV. Charge 0 then relaxes by (−1294.5715 + (0.250)) − (−1295.1476 + (0.000)) = 0.83 eV.

At charge −1, with the atoms of charge 0, VASP ended with these iterations and levels, in eV.

```
       N       E                     dE             d eps       ncg     rms          rms(c)
...
DAV:  23    -0.129133015142E+04    0.22427E-01   -0.45110E-02  2608   0.590E-01    0.142E+00
DAV:  24    -0.129135374992E+04   -0.23598E-01   -0.35176E-02  2400   0.616E-01    0.905E-01
DAV:  25    -0.129135971496E+04   -0.59650E-02   -0.19326E-02  2664   0.364E-01    0.975E-01
DAV:  26    -0.129135884792E+04    0.86704E-03   -0.52202E-03  2232   0.194E-01    0.589E-01
DAV:  27    -0.129136069024E+04   -0.18423E-02   -0.39426E-03  2008   0.197E-01    0.575E-01
DAV:  28    -0.129136053503E+04    0.15520E-03   -0.16004E-03  1472   0.125E-01
   1 F= -.12913605E+04 E0= -.12913595E+04  d E =-.215114E-02  mag=    35.0000

  free  energy   TOTEN  =     -1291.36053503 eV
  energy  without entropy=    -1291.35838390  energy(sigma->0) =    -1291.35945947

 spin component 1
 k-point     1 :       0.2300    0.3530    0.2920
  band No.  band energies     occupation
    419       2.2312      1.00000
    420       2.2649      1.00000
    421       2.4335      1.00000
    422       2.5000      1.00000
    423       2.5531      1.00000
    424       4.0449      0.96567
    425       4.0963      0.03433
    426       4.1390      0.00000
    427       4.1819      0.00000
    428       4.2183      0.00000
    429       4.4280      0.00000
    430       4.4382      0.00000
 spin component 2
 k-point     1 :       0.2300    0.3530    0.2920
  band No.  band energies     occupation
    384       2.1577      1.00000
    385       2.1819      1.00000
    386       2.2469      1.00000
    387       2.2847      1.00000
    388       2.3708      1.00000
    389       3.1967      1.00000
    390       4.2168      0.00000
    391       4.2650      0.00000
    392       4.2761      0.00000
    393       4.3764      0.00000
    394       4.5388      0.00000
    395       4.6337      0.00000
```

This single point took 9 min of wall time on 16 CPU cores. Its potentials at the atoms were these, and are compared with those of the old charge's relaxed cell. Its atoms are Be 1 to 5, F 6 to 77, Cr 78 to 89 and Pt 90 to 102.

```
       1 -36.8786       2 -36.8365       3 -36.8360       4 -36.8349       5 -36.7468
       6 -81.8515       7 -81.7524       8 -81.9950       9 -82.2195      10 -81.9144
      11 -81.6096      12 -81.8284      13 -81.6463      14 -81.6542      15 -81.7005
      16 -81.6554      17 -81.5936      18 -81.9400      19 -81.8791      20 -82.2924
      21 -82.2776      22 -81.6905      23 -81.8700      24 -81.9294      25 -81.6278
      26 -81.6322      27 -81.6745      28 -81.5226      29 -81.5502      30 -81.6595
      31 -81.6404      32 -82.2256      33 -82.0167      34 -81.9130      35 -81.5790
      36 -81.8412      37 -81.4213      38 -81.6241      39 -81.5799      40 -81.6601
      41 -81.4670      42 -81.8970      43 -81.9183      44 -82.2684      45 -82.3150
      46 -81.6744      47 -81.7856      48 -81.7856      49 -81.4411      50 -81.5390
      51 -81.3700      52 -80.4364      53 -81.6967      54 -81.7380      55 -81.7851
      56 -82.1945      57 -82.1449      58 -82.1133      59 -81.4266      60 -81.5464
      61 -81.5023      62 -81.5974      63 -81.5415      64 -81.4218      65 -81.6863
      66 -81.8263      67 -81.5947      68 -82.2627      69 -82.2249      70 -81.6825
      71 -81.8029      72 -81.8765      73 -81.3989      74 -81.5290      75 -81.5833
      76 -81.6474      77 -80.3780      78-159.9007      79-159.8318      80-159.8105
      81-159.8093      82-159.7701      83-159.4111      84-159.5658      85-159.8450
      86-159.5880      87-159.8323      88-159.7484      89-159.2995      90 -75.9166
      91 -76.0204      92 -76.0832      93 -76.0425      94 -75.8613      95 -75.6467
      96 -76.0540      97 -76.0793      98 -74.9135      99 -76.0087     100 -75.9886
     101 -75.9914     102 -76.1180
```

Here p = 0.000, and C = −0.190 V with a scatter of 0.132 V, so the correction is 0.000 − 0.6912 × (0.000)² + 0.6912 × (−1.000)² − (−1.000)(−0.190) − (−1)(0.000) = +0.501 eV. Charge −1 then relaxes by (−1291.3595 + (0.501)) − (−1291.6020 + (0.199)) = 0.55 eV.

The level is the difference of the two formation energies, 11.48 − (9.78) = 1.70 eV above the valence band. No band shape: the two structures differ by up to 1.3 Å, by a rebuilding or a change of site, so absorption and emission needn't belong to one cycle.

| The carrier comes from or goes to the | Zero-phonon line (eV) | Absorption (eV) | Emission (eV) | Width at 300 K (eV) |
|---|---|---|---|---|
| conduction band | 1.78 − 1.70 = 0.08 | 0.08 + 0.83 = 0.91 ± 0.10 | 0.08 − 0.55 = −0.46 ± 0.14 (so no light) |  |
| valence band | 1.70 | 1.70 + 0.55 = 2.25 ± 0.14 | 1.70 − 0.83 = 0.87 ± 0.10 |  |

### The Cr-on-Be antisite (+1/0)

Among the native defects, the two relaxed states gave these values.

| State | E_defect − E_perfect (eV) | Far atoms' constant (V) | E_corr (eV) | E_f against the pure elements, at E_F = 0 (eV) |
|---|---|---|---|---|
| Cr-on-Be antisite at +1 | −9.370 | −0.076 | 0.481 | 0.60 |
| Cr-on-Be antisite at 0 | −5.955 | 0.000 | 0.000 | 1.50 |

At charge +1, with the atoms of charge 0, VASP ended with these iterations and levels, in eV.

```
       N       E                     dE             d eps       ncg     rms          rms(c)
DAV:   1    -0.126641417296E+04   -0.12664E+04   -0.17017E-02  1336   0.130E-01    0.549E+00
DAV:   2    -0.126639313690E+04    0.21036E-01   -0.75313E-03  1144   0.185E-01    0.151E+00
DAV:   3    -0.126640214887E+04   -0.90120E-02   -0.27037E-03  1112   0.153E-01    0.258E+00
DAV:   4    -0.126639946014E+04    0.26887E-02   -0.24822E-03  1064   0.985E-02    0.333E-01
DAV:   5    -0.126640166774E+04   -0.22076E-02   -0.23629E-03  1096   0.945E-02    0.165E+00
DAV:   6    -0.126640063779E+04    0.10299E-02   -0.33469E-03  1088   0.960E-02
   1 F= -.12664006E+04 E0= -.12663941E+04  d E =-.130435E-01  mag=    39.0000

  free  energy   TOTEN  =     -1266.40063779 eV
  energy  without entropy=    -1266.38759427  energy(sigma->0) =    -1266.39411603

 spin component 1
 k-point     1 :       0.2300    0.3530    0.2920
  band No.  band energies     occupation
    422       2.0374      1.00000
    423       2.0492      1.00000
    424       2.0932      1.00000
    425       2.1128      1.00000
    426       2.1770      0.92290
    427       2.1929      0.61910
    428       2.1987      0.45800
    429       4.0742      0.00000
    430       4.1117      0.00000
    431       4.1745      0.00000
    432       4.1852      0.00000
    433       4.2300      0.00000
 spin component 2
 k-point     1 :       0.2300    0.3530    0.2920
  band No.  band energies     occupation
    383       1.9792      1.00000
    384       1.9915      1.00000
    385       2.0367      1.00000
    386       2.0500      1.00000
    387       2.1174      1.00000
    388       2.1346      1.00000
    389       4.1651      0.00000
    390       4.2123      0.00000
    391       4.2355      0.00000
    392       4.2576      0.00000
    393       4.5110      0.00000
    394       4.5566      0.00000
```

This single point took 155 min of wall time on 16 CPU cores. Its potentials at the atoms were these, and are compared with those of the old charge's relaxed cell. Its atoms are Be 1 to 5, F 6 to 77, Cr 78 to 90 and Pt 91 to 102.

```
       1 -36.5360       2 -36.6131       3 -37.3807       4 -36.6001       5 -36.7321
       6 -81.6519       7 -81.7597       8 -82.2234       9 -82.1529      10 -81.6998
      11 -81.4313      12 -81.7102      13 -81.4542      14 -81.3699      15 -81.3694
      16 -81.3710      17 -81.3838      18 -81.7307      19 -81.6967      20 -82.1417
      21 -82.1853      22 -81.3860      23 -81.7073      24 -81.7245      25 -81.3870
      26 -81.3313      27 -81.3906      28 -81.3751      29 -81.3646      30 -81.9288
      31 -81.8432      32 -82.1490      33 -82.1894      34 -81.9259      35 -81.5516
      36 -81.8035      37 -81.5468      38 -81.7684      39 -82.8180      40 -81.7691
      41 -82.7566      42 -81.7402      43 -81.7500      44 -82.2001      45 -82.1878
      46 -81.5178      47 -81.8079      48 -81.9479      49 -81.5457      50 -81.5131
      51 -81.4659      52 -81.5687      53 -81.4635      54 -81.6909      55 -81.6718
      56 -82.2064      57 -82.2308      58 -81.6398      59 -81.7954      60 -81.9593
      61 -81.7789      62 -82.2585      63 -81.4966      64 -82.2899      65 -81.5290
      66 -81.6822      67 -81.7663      68 -82.1637      69 -82.1434      70 -81.4805
      71 -81.9387      72 -81.6070      73 -81.4981      74 -81.4461      75 -81.5701
      76 -81.3519      77 -81.6291      78-159.6878      79-159.7067      80-159.7037
      81-159.7128      82-160.0355      83-160.0378      84-159.8114      85-159.7982
      86-159.5816      87-159.7444      88-159.7356      89-159.7868      90-159.8287
      91 -76.0919      92 -76.0659      93 -76.0713      94 -76.0630      95 -76.0982
      96 -76.0954      97 -76.1078      98 -76.0931      99 -76.0610     100 -76.0500
     101 -76.0876     102 -76.0593
```

Here p = 0.000, and C = 0.157 V with a scatter of 0.146 V, so the correction is 0.000 − 0.6912 × (0.000)² + 0.6912 × (1.000)² − (1.000)(0.157) − (+1)(0.000) = +0.534 eV. Charge +1 then relaxes by (−1266.3941 + (0.534)) − (−1267.2829 + (0.481)) = 0.94 eV. At these atoms the hole is spread widely enough to count as a band's, so the defect's own relaxation energy may be larger than this.

At charge 0, with the atoms of charge +1, VASP ended with these iterations and levels, in eV.

```
       N       E                     dE             d eps       ncg     rms          rms(c)
...
DAV:  18    -0.126325709631E+04   -0.16265E-02   -0.14959E-02  2600   0.276E-01    0.106E+00
DAV:  19    -0.126325713878E+04   -0.42467E-04   -0.85266E-03  1936   0.166E-01    0.411E-01
DAV:  20    -0.126325823169E+04   -0.10929E-02   -0.52318E-03  1728   0.145E-01    0.565E-01
DAV:  21    -0.126325848007E+04   -0.24839E-03   -0.44173E-03  1872   0.146E-01    0.168E-01
DAV:  22    -0.126325896288E+04   -0.48281E-03   -0.24862E-03  1280   0.101E-01    0.360E-01
DAV:  23    -0.126325899049E+04   -0.27608E-04   -0.17796E-03  1104   0.868E-02
   1 F= -.12632590E+04 E0= -.12632536E+04  d E =-.108466E-01  mag=    39.9999

  free  energy   TOTEN  =     -1263.25899049 eV
  energy  without entropy=    -1263.24814386  energy(sigma->0) =    -1263.25356718

 spin component 1
 k-point     1 :       0.2300    0.3530    0.2920
  band No.  band energies     occupation
    423       2.1433      1.00000
    424       2.2144      1.00000
    425       2.2196      1.00000
    426       2.3039      1.00000
    427       2.3083      1.00000
    428       4.1204      0.70865
    429       4.1386      0.23117
    430       4.1502      0.06019
    431       4.2207      0.00000
    432       4.2495      0.00000
    433       4.4057      0.00000
    434       4.4488      0.00000
 spin component 2
 k-point     1 :       0.2300    0.3530    0.2920
  band No.  band energies     occupation
    383       2.1194      1.00000
    384       2.1442      1.00000
    385       2.2166      1.00000
    386       2.2230      1.00000
    387       2.3171      1.00000
    388       2.3208      1.00000
    389       4.2778      0.00000
    390       4.3370      0.00000
    391       4.3575      0.00000
    392       4.4383      0.00000
    393       4.6200      0.00000
    394       4.7006      0.00000
```

This single point took 9 min of wall time on 16 CPU cores. Its potentials at the atoms were these, and are compared with those of the old charge's relaxed cell. Its atoms are Be 1 to 5, F 6 to 77, Cr 78 to 90 and Pt 91 to 102.

```
       1 -36.7325       2 -36.7586       3 -37.6363       4 -36.8194       5 -36.8451
       6 -81.6743       7 -81.7982       8 -82.1162       9 -82.0621      10 -81.7841
      11 -81.4720      12 -81.7182      13 -81.4696      14 -81.4775      15 -81.6150
      16 -81.4683      17 -81.6237      18 -81.7575      19 -81.7296      20 -82.0921
      21 -82.1218      22 -81.5387      23 -81.7295      24 -81.8213      25 -81.5545
      26 -81.5528      27 -81.5702      28 -81.5924      29 -81.5307      30 -81.9121
      31 -81.8986      32 -82.1252      33 -82.0372      34 -81.8483      35 -81.6586
      36 -81.8169      37 -81.6633      38 -82.0342      39 -82.7631      40 -82.0426
      41 -82.7812      42 -81.6901      43 -81.7682      44 -82.1358      45 -82.1412
      46 -81.5556      47 -81.7894      48 -81.9333      49 -81.5903      50 -81.6247
      51 -81.6570      52 -81.6875      53 -81.6484      54 -81.7482      55 -81.6466
      56 -82.0305      57 -82.1773      58 -81.6532      59 -81.6338      60 -82.0146
      61 -81.6504      62 -81.8449      63 -81.3721      64 -81.8417      65 -81.3272
      66 -81.7137      67 -81.6916      68 -82.1146      69 -82.0961      70 -81.4856
      71 -82.0107      72 -81.5490      73 -81.4785      74 -81.5254      75 -81.5506
      76 -81.4325      77 -81.6118      78-159.7605      79-159.7747      80-159.7569
      81-159.7560      82-159.7780      83-159.8853      84-159.8540      85-159.8445
      86-158.5496      87-159.6009      88-159.4686      89-159.7047      90-159.6967
      91 -75.7647      92 -75.8288      93 -75.9080      94 -75.9161      95 -75.9491
      96 -75.8102      97 -75.9594      98 -75.9232      99 -75.8875     100 -75.9479
     101 -75.9052     102 -75.9052
```

Here p = −0.415, and C = −0.198 V with a scatter of 0.133 V, so the correction is 0.481 − 0.6912 × (0.585)² + 0.6912 × (−0.415)² − (−0.415)(−0.198) − (−1)(−0.076) = +0.205 eV. Charge 0 then relaxes by (−1263.2536 + (0.205)) − (−1263.8675 + (0.000)) = 0.82 eV. At these atoms the electron is spread widely enough to count as a band's, so the defect's own relaxation energy may be larger than this.

The level is the difference of the two formation energies, 1.50 − (0.60) = 0.89 eV above the valence band. A carrier spread out at the other charge's atoms, so the marked energies may be only bounds, with no band shape.

| The carrier comes from or goes to the | Zero-phonon line (eV) | Absorption (eV) | Emission (eV) | Width at 300 K (eV) |
|---|---|---|---|---|
| conduction band | 1.78 − 0.89 = 0.89 | 0.89 + 0.94 = 1.84 ± 0.15 or more | 0.89 − 0.82 = 0.07 ± 0.11 or less |  |
| valence band | 0.89 | 0.89 + 0.82 = 1.71 ± 0.11 or more | 0.89 − 0.94 = −0.05 ± 0.15 or less (so next to no light) |  |

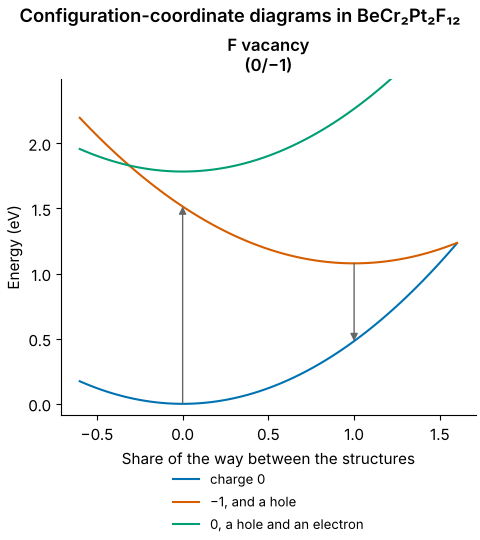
For one transition that has a band shape, each charge state's energy along the straight line between the two relaxed structures, drawn as a parabola through its two calculated points. The arrow up is absorption of an electron from the valence band into the defect, and any arrow down is emission as a hole is caught. The green curve is the blue one raised by the gap.

### Limits

Only two points fix each parabola, so a large change of structure is described roughly. No transition's strength was calculated, nor the rate at which it would pass without light, so these are where bands would lie and not how bright they would be. An absorption above the gap would be hidden by the crystal's own. The error bars leave out the cell's size and the functional.
